# Simulated properties of Lu3B8Sb5O24, polymorph S56

The nominal charges in Lu3B8Sb5O24 are Lu +3, B +3, Sb +3 and O -2. A structure search gave the polymorphs and their orderings their names. “The learned potential” is the interatomic potential of that search. Our DFT code, like VASP, is a plane-wave DFT code. These logs supplement a report on the compound, whose other calculations supply the inputs that aren't derived here.

S56, an ordered state, as relaxed in r²SCAN+rVV10 with no U, in fractional coordinates:
P1; a 6.598, b 9.317, c 9.323, α 62.5, β 70.1, γ 72.3
Lu 0.894 0.069 0.960
Lu 0.888 0.576 0.460
Lu 0.354 0.857 0.241
B 0.359 0.698 0.613
B 0.871 0.938 0.361
B 0.877 0.707 0.136
B 0.379 0.953 0.869
B 0.868 0.208 0.627
B 0.385 0.469 0.381
B 0.379 0.187 0.127
B 0.867 0.434 0.862
Sb 0.376 0.342 0.742
Sb 0.344 0.075 0.516
Sb 0.889 0.297 0.225
Sb 0.357 0.579 0.025
Sb 0.870 0.799 0.744
O 0.256 0.098 0.875
O 0.910 0.822 0.976
O 0.428 0.328 0.521
O 0.682 0.196 0.757
O 0.449 0.928 0.722
O 0.038 0.079 0.678
O 0.253 0.607 0.395
O 0.361 0.857 0.490
O 0.872 0.289 0.007
O 0.691 0.705 0.258
O 0.986 0.924 0.214
O 0.054 0.585 0.189
O 0.779 0.578 0.888
O 0.379 0.349 0.034
O 0.862 0.798 0.507
O 0.172 0.664 0.735
O 0.942 0.421 0.715
O 0.533 0.574 0.611
O 0.768 0.088 0.373
O 0.895 0.329 0.475
O 0.428 0.825 0.009
O 0.185 0.131 0.233
O 0.476 0.451 0.232
O 0.552 0.064 0.116
Lu has 7 O at 2.19–2.44 Å; B has 3 O at 1.33–1.40 Å; Sb has 3 or 4 O at 1.99–2.40 Å (uncounted ones from 2.50).
By those neighbours, the Lu polyhedra share corners with one another and form chains; no two B share an anion; no two Sb share an anion. All the bonds between cations and anions together form a three-dimensional network.

A calculation below may use another cell or other axes, or relax the structure again.

## Charges and bonding of Lu3B8Sb5O24 in polymorph S56

It is one ordered structure, in space group P1.

Bader's analysis divides space at the surfaces across which the electron density has no gradient, so that each nucleus has a basin. The basins were found in the density of all electrons, rebuilt from the projector-augmented waves, with the weights of Yu and Trinkle in critic2. The smooth valence density was then added up in them, since a grid can't resolve the cusps at the nuclei.

The cell has 40 atoms, and these vectors in Å, which fix the axes x, y and z and all fractional coordinates: a₁ = (6.5979, -0.0030, 0.0038); a₂ = (2.8340, 8.8753, 0.0004); a₃ = (3.1719, 3.4985, 8.0387). The density is that of r²SCAN+rVV10 in VASP at 600 eV, on a 3×2×2 mesh of k-points, and is tabulated on a grid of 120×160×160 points.

```
       N       E                     dE             d eps       ncg     rms          rms(c)
DAV:   1    -0.534009940629E+03   -0.53401E+03   -0.71016E+00  5424   0.328E+01    0.233E+00
DAV:   2    -0.534115688351E+03   -0.10575E+00   -0.22227E+00  5504   0.211E+01    0.123E+00
DAV:   3    -0.534167397376E+03   -0.51709E-01   -0.67121E-01  5712   0.967E+00    0.961E-01
DAV:   4    -0.534215247334E+03   -0.47850E-01   -0.51135E-01  5208   0.637E+00    0.718E-01
DAV:   5    -0.534239170751E+03   -0.23923E-01   -0.26507E-01  5752   0.389E+00    0.467E-01
DAV:   6    -0.534248377950E+03   -0.92072E-02   -0.97141E-02  5416   0.364E+00    0.317E-01
DAV:   7    -0.534259812300E+03   -0.11434E-01   -0.11810E-01  6120   0.180E+00    0.100E-01
DAV:   8    -0.534264179915E+03   -0.43676E-02   -0.43982E-02  5984   0.117E+00    0.185E-01
DAV:   9    -0.534265511814E+03   -0.13319E-02   -0.13765E-02  5528   0.623E-01    0.125E-01
DAV:  10    -0.534265693041E+03   -0.18123E-03   -0.32662E-03  4888   0.619E-01    0.758E-02
DAV:  11    -0.534265624062E+03    0.68980E-04   -0.14939E-03  5288   0.634E-01    0.429E-02
DAV:  12    -0.534265736097E+03   -0.11204E-03   -0.21146E-03  4888   0.365E-01    0.400E-02
DAV:  13    -0.534265933384E+03   -0.19729E-03   -0.20945E-03  4280   0.229E-01    0.551E-02
DAV:  14    -0.534265950864E+03   -0.17479E-04   -0.48809E-04  4096   0.187E-01    0.400E-02
DAV:  15    -0.534265950448E+03    0.41599E-06   -0.22214E-04  3648   0.158E-01    0.317E-02
DAV:  16    -0.534265917033E+03    0.33415E-04   -0.71658E-05  3272   0.152E-01    0.224E-02
DAV:  17    -0.534265963140E+03   -0.46107E-04   -0.23548E-04  3792   0.770E-02    0.336E-02
DAV:  18    -0.534265968227E+03   -0.50875E-05   -0.76348E-05  3320   0.678E-02
   1 F= -.53426597E+03 E0= -.53426597E+03  d E =-.412758E-14
```

This is critic2's table, with the atoms in order of atomic number. Volumes are in bohr³, each of 0.14818 Å³. The last column has the valence electrons in each basin, and the columns cp, ncp and mult, which label the sites, aren't used. Nor are Pop and Lap, the sums of the whole density and its Laplacian, which the cusps spoil.

```
* Integrated atomic properties
# Integrable properties 1 to 4
# Id   cp   ncp   Name  Z   mult     Volume            Pop             Lap          electrons
  1    1    1      B    5   --   1.01985613E+01  2.59897855E+00  4.42669348E-02  6.00947441E-01
  2    2    2      B    5   --   1.06366490E+01  2.60129662E+00 -4.97593513E-02  6.08585726E-01
  3    3    3      B    5   --   1.03639117E+01  2.60532761E+00  1.18217094E-01  6.09464604E-01
  4    4    4      B    5   --   1.04372227E+01  2.60136492E+00 -1.37751955E-01  6.09700530E-01
  5    5    5      B    5   --   1.02036255E+01  2.59701455E+00  2.36907887E-01  6.05216406E-01
  6    6    6      B    5   --   1.04969937E+01  2.60138898E+00 -1.51730018E-01  6.02360172E-01
  7    7    7      B    5   --   1.03670702E+01  2.60246926E+00 -1.58175728E-02  6.09849257E-01
  8    8    8      B    5   --   1.05370832E+01  2.60061310E+00 -1.13330062E-01  6.05777073E-01
  9    9    9      O    8   --   9.25600458E+01  9.53564525E+00 -1.15585169E+00  7.54396089E+00
  10   10   10     O    8   --   9.72339123E+01  9.53587599E+00  8.32193378E+00  7.54229450E+00
  11   11   11     O    8   --   9.44191331E+01  9.45464208E+00  9.05729315E+00  7.46523484E+00
  12   12   12     O    8   --   9.43184530E+01  9.50324071E+00 -1.04209382E-01  7.49416521E+00
  13   13   13     O    8   --   9.49960973E+01  9.45610778E+00  1.86481851E-01  7.46455234E+00
  14   14   14     O    8   --   8.87684230E+01  9.47347523E+00  3.34907266E-01  7.48684693E+00
  15   15   15     O    8   --   9.31764477E+01  9.56220736E+00  5.29865242E-01  7.56696368E+00
  16   16   16     O    8   --   9.54559462E+01  9.50742634E+00 -3.71848082E+00  7.51775338E+00
  17   17   17     O    8   --   9.11524111E+01  9.49765092E+00  1.23202905E+01  7.49776327E+00
  18   18   18     O    8   --   9.77537942E+01  9.57202255E+00 -2.49367317E-01  7.54620611E+00
  19   19   19     O    8   --   9.37335408E+01  9.56678365E+00 -1.51040021E+00  7.56674935E+00
  20   20   20     O    8   --   8.89563418E+01  9.47859719E+00 -1.44207194E+00  7.49154827E+00
  21   21   21     O    8   --   9.68651042E+01  9.46459194E+00  3.28481822E-02  7.47561854E+00
  22   22   22     O    8   --   1.00968811E+02  9.52039344E+00  2.25664836E+00  7.53225018E+00
  23   23   23     O    8   --   9.56009885E+01  9.51516920E+00 -5.88060585E+00  7.51636350E+00
  24   24   24     O    8   --   9.43625900E+01  9.47607671E+00  8.84240233E-02  7.48442750E+00
  25   25   25     O    8   --   9.82641652E+01  9.55000579E+00  9.95414378E-01  7.55558454E+00
  26   26   26     O    8   --   9.72441153E+01  9.51289915E+00  3.62666317E-02  7.51178706E+00
  27   27   27     O    8   --   9.82275020E+01  9.50051884E+00 -1.31546732E+00  7.47063383E+00
  28   28   28     O    8   --   9.98456137E+01  9.54669497E+00  1.17808524E+01  7.55362091E+00
  29   29   29     O    8   --   9.53133666E+01  9.51371977E+00  3.85596172E+00  7.52198220E+00
  30   30   30     O    8   --   8.96213843E+01  9.51798013E+00 -5.37291549E-02  7.49983370E+00
  31   31   31     O    8   --   9.59618111E+01  9.51484582E+00  4.06033913E-01  7.47377624E+00
  32   32   32     O    8   --   9.72657448E+01  9.54329243E+00  2.27824042E-01  7.54367756E+00
  33   33   33     Sb   51  --   1.08884725E+02  4.73833126E+01 -4.45459398E+00  1.29404816E+01
  34   34   34     Sb   51  --   1.17888108E+02  4.74275351E+01 -5.41754016E+00  1.29531472E+01
  35   35   35     Sb   51  --   1.17089122E+02  4.73441527E+01 -4.30926239E+00  1.29369771E+01
  36   36   36     Sb   51  --   1.13407008E+02  4.77046865E+01 -5.28044855E+00  1.29244730E+01
  37   37   37     Sb   51  --   1.14723198E+02  4.90437523E+01  1.39763018E+01  1.29385408E+01
  38   38   38     Lu   71  --   7.97843108E+01  6.69379422E+01 -1.91696031E+01  2.27072917E+01
  39   39   39     Lu   71  --   7.92021648E+01  6.65661106E+01 -1.39456291E+01  2.27133691E+01
  40   40   40     Lu   71  --   8.03296392E+01  6.62407421E+01  3.66891064E+00  2.27102232E+01
------------------------------------------------------------------------------------------------
  Sum                            3.17661514E+03  6.87776551E+02 -1.85633731E-11  3.17999999E+02
```

critic2 took 11.1 s, reading the grids included, with 16 threads (Intel(R) Xeon(R) Processor @ 2.80GHz).

The basins hold 318.000 of the cell's 318 valence electrons, and fill 470.73 of its 470.73 Å³. An atom's charge is the valence count that the calculation gives it, less the electrons N in its basin. Its radius is that of a sphere of the basin's volume.

| Site | Atoms | Fractional position | Valence | N | Charge (e) | Volume (Å³) | Radius (Å) |
| --- | --- | --- | --- | --- | --- | --- | --- |
| Lu1 | 1 | 0.894 0.069 0.960 | 25 | 22.707 | +2.293 | 11.82 | 1.41 |
| Lu2 | 1 | 0.888 0.576 0.460 | 25 | 22.713 | +2.287 | 11.74 | 1.41 |
| Lu3 | 1 | 0.354 0.857 0.241 | 25 | 22.710 | +2.290 | 11.90 | 1.42 |
| B1 | 1 | 0.359 0.698 0.613 | 3 | 0.601 | +2.399 | 1.51 | 0.71 |
| B2 | 1 | 0.871 0.938 0.361 | 3 | 0.609 | +2.391 | 1.58 | 0.72 |
| B3 | 1 | 0.877 0.707 0.136 | 3 | 0.610 | +2.390 | 1.54 | 0.72 |
| B4 | 1 | 0.379 0.953 0.869 | 3 | 0.610 | +2.390 | 1.55 | 0.72 |
| B5 | 1 | 0.868 0.208 0.627 | 3 | 0.605 | +2.395 | 1.51 | 0.71 |
| B6 | 1 | 0.385 0.469 0.381 | 3 | 0.602 | +2.398 | 1.56 | 0.72 |
| B7 | 1 | 0.379 0.187 0.127 | 3 | 0.610 | +2.390 | 1.54 | 0.72 |
| B8 | 1 | 0.867 0.434 0.862 | 3 | 0.606 | +2.394 | 1.56 | 0.72 |
| Sb1 | 1 | 0.376 0.342 0.742 | 15 | 12.941 | +2.059 | 16.14 | 1.57 |
| Sb2 | 1 | 0.344 0.075 0.516 | 15 | 12.953 | +2.047 | 17.47 | 1.61 |
| Sb3 | 1 | 0.889 0.297 0.225 | 15 | 12.937 | +2.063 | 17.35 | 1.61 |
| Sb4 | 1 | 0.357 0.579 0.025 | 15 | 12.925 | +2.075 | 16.81 | 1.59 |
| Sb5 | 1 | 0.870 0.799 0.744 | 15 | 12.938 | +2.062 | 17.00 | 1.60 |
| O1 | 1 | 0.256 0.098 0.875 | 6 | 7.544 | -1.544 | 13.72 | 1.48 |
| O2 | 1 | 0.910 0.822 0.976 | 6 | 7.542 | -1.542 | 14.41 | 1.51 |
| O3 | 1 | 0.428 0.328 0.521 | 6 | 7.465 | -1.465 | 13.99 | 1.49 |
| O4 | 1 | 0.682 0.196 0.757 | 6 | 7.494 | -1.494 | 13.98 | 1.49 |
| O5 | 1 | 0.449 0.928 0.722 | 6 | 7.465 | -1.465 | 14.08 | 1.50 |
| O6 | 1 | 0.038 0.079 0.678 | 6 | 7.487 | -1.487 | 13.15 | 1.46 |
| O7 | 1 | 0.253 0.607 0.395 | 6 | 7.567 | -1.567 | 13.81 | 1.49 |
| O8 | 1 | 0.361 0.857 0.490 | 6 | 7.518 | -1.518 | 14.15 | 1.50 |
| O9 | 1 | 0.872 0.289 0.007 | 6 | 7.498 | -1.498 | 13.51 | 1.48 |
| O10 | 1 | 0.691 0.705 0.258 | 6 | 7.546 | -1.546 | 14.49 | 1.51 |
| O11 | 1 | 0.986 0.924 0.214 | 6 | 7.567 | -1.567 | 13.89 | 1.49 |
| O12 | 1 | 0.054 0.585 0.189 | 6 | 7.492 | -1.492 | 13.18 | 1.47 |
| O13 | 1 | 0.779 0.578 0.888 | 6 | 7.476 | -1.476 | 14.35 | 1.51 |
| O14 | 1 | 0.379 0.349 0.034 | 6 | 7.532 | -1.532 | 14.96 | 1.53 |
| O15 | 1 | 0.862 0.798 0.507 | 6 | 7.516 | -1.516 | 14.17 | 1.50 |
| O16 | 1 | 0.172 0.664 0.735 | 6 | 7.484 | -1.484 | 13.98 | 1.49 |
| O17 | 1 | 0.942 0.421 0.715 | 6 | 7.556 | -1.556 | 14.56 | 1.51 |
| O18 | 1 | 0.533 0.574 0.611 | 6 | 7.512 | -1.512 | 14.41 | 1.51 |
| O19 | 1 | 0.768 0.088 0.373 | 6 | 7.471 | -1.471 | 14.56 | 1.51 |
| O20 | 1 | 0.895 0.329 0.475 | 6 | 7.554 | -1.554 | 14.80 | 1.52 |
| O21 | 1 | 0.428 0.825 0.009 | 6 | 7.522 | -1.522 | 14.12 | 1.50 |
| O22 | 1 | 0.185 0.131 0.233 | 6 | 7.500 | -1.500 | 13.28 | 1.47 |
| O23 | 1 | 0.476 0.451 0.232 | 6 | 7.474 | -1.474 | 14.22 | 1.50 |
| O24 | 1 | 0.552 0.064 0.116 | 6 | 7.544 | -1.544 | 14.41 | 1.51 |

For an error bar the charges were found again in r²SCAN with lighter settings: 500 eV, a 2×1×1 mesh, a grid of 96×128×128 points and no rVV10.

```
* Integrated atomic properties
# Integrable properties 1 to 4
# Id   cp   ncp   Name  Z   mult     Volume            Pop             Lap          electrons
  1    1    1      B    5   --   1.04272655E+01  2.60064681E+00  1.29100986E-01  6.14242041E-01
  2    2    2      B    5   --   1.09080229E+01  2.61935311E+00 -4.45139981E-02  6.22748084E-01
  3    3    3      B    5   --   1.06218601E+01  2.61345918E+00  3.30002815E-01  6.23448521E-01
  4    4    4      B    5   --   1.06757116E+01  2.61674545E+00  1.81095672E-01  6.23347093E-01
  5    5    5      B    5   --   1.04544827E+01  2.60971633E+00 -2.19509663E-01  6.19046852E-01
  6    6    6      B    5   --   1.07564395E+01  2.62107608E+00  3.58041426E-01  6.16426906E-01
  7    7    7      B    5   --   1.06063215E+01  2.61549103E+00  4.65303002E-02  6.23523340E-01
  8    8    8      B    5   --   1.08164188E+01  2.60973646E+00 -2.37426246E-02  6.20274433E-01
  9    9    9      O    8   --   9.24211547E+01  9.50996976E+00  3.89988981E+00  7.53981240E+00
  10   10   10     O    8   --   9.70770748E+01  9.55188328E+00  1.03466860E+01  7.53904065E+00
  11   11   11     O    8   --   9.43125961E+01  9.48429450E+00  2.48151649E+00  7.46266957E+00
  12   12   12     O    8   --   9.42794778E+01  9.49574469E+00 -1.19529239E-01  7.49069757E+00
  13   13   13     O    8   --   9.49137404E+01  9.47244439E+00 -1.08951043E+00  7.46247699E+00
  14   14   14     O    8   --   8.86323193E+01  9.48902809E+00  2.42946293E+00  7.48259803E+00
  15   15   15     O    8   --   9.30252673E+01  9.53068438E+00  6.24921476E+00  7.56147179E+00
  16   16   16     O    8   --   9.53763272E+01  9.48318191E+00  1.39466649E+00  7.51538198E+00
  17   17   17     O    8   --   9.10021313E+01  9.56110683E+00  1.40338348E+01  7.49324844E+00
  18   18   18     O    8   --   9.76785579E+01  9.52964519E+00 -2.98564974E-01  7.54176405E+00
  19   19   19     O    8   --   9.35873859E+01  9.52987509E+00  5.21975596E+00  7.56150318E+00
  20   20   20     O    8   --   8.88027516E+01  9.52558937E+00 -3.31028942E-02  7.48707867E+00
  21   21   21     O    8   --   9.67838026E+01  9.46306371E+00 -2.17659197E+00  7.47203943E+00
  22   22   22     O    8   --   1.00697405E+02  9.48831163E+00  1.27883397E+01  7.52375815E+00
  23   23   23     O    8   --   9.55166528E+01  9.55486205E+00  2.15286945E+01  7.51242672E+00
  24   24   24     O    8   --   9.42549755E+01  9.47985717E+00 -2.49829790E-02  7.47984908E+00
  25   25   25     O    8   --   9.80624932E+01  9.52367636E+00  4.16046608E+00  7.54845769E+00
  26   26   26     O    8   --   9.71542319E+01  9.48913863E+00  2.21440426E-01  7.50566026E+00
  27   27   27     O    8   --   9.81716030E+01  9.47100300E+00 -2.11256082E+00  7.46679248E+00
  28   28   28     O    8   --   9.96535411E+01  9.65514856E+00  2.81427850E+01  7.54885406E+00
  29   29   29     O    8   --   9.52561426E+01  9.52740336E+00  5.40656502E+00  7.51890791E+00
  30   30   30     O    8   --   8.95218557E+01  9.47281986E+00 -1.63301904E+00  7.49499777E+00
  31   31   31     O    8   --   9.58796788E+01  9.43674585E+00 -4.04787831E-01  7.46955781E+00
  32   32   32     O    8   --   9.71665997E+01  9.63613247E+00 -2.99091035E-03  7.53790825E+00
  33   33   33     Sb   51  --   1.09091206E+02  4.98413799E+01 -1.80734577E+01  1.29441928E+01
  34   34   34     Sb   51  --   1.17940324E+02  4.76047567E+01  1.03006585E+01  1.29496159E+01
  35   35   35     Sb   51  --   1.17126480E+02  4.94348699E+01 -8.39978841E-01  1.29344870E+01
  36   36   36     Sb   51  --   1.13537451E+02  4.74598967E+01 -2.00024135E+00  1.29273179E+01
  37   37   37     Sb   51  --   1.14669837E+02  4.71225734E+01  9.90531982E+00  1.29334675E+01
  38   38   38     Lu   71  --   7.99295436E+01  7.01257183E+01 -4.84720115E+01  2.27076230E+01
  39   39   39     Lu   71  --   7.93362532E+01  6.97451653E+01 -4.56798337E+01  2.27142201E+01
  40   40   40     Lu   71  --   8.04897522E+01  6.68436358E+01 -1.63051370E+01  2.27090654E+01
------------------------------------------------------------------------------------------------
  Sum                            3.17661514E+03  6.97445831E+02  1.24167343E-11  3.18000000E+02
```

critic2 took 5.6 s, reading the grids included, with 16 threads (AMD EPYC).

Then they were found with those settings in the hybrid HSE06.

```
       N       E                     dE             d eps       ncg     rms          rms(c)
DAV:   1    -0.361434973066E+03   -0.36143E+03   -0.40945E+00  1128   0.847E+01    0.209E+00
DAV:   2    -0.361680987601E+03   -0.24601E+00   -0.24541E+00  1384   0.107E+01    0.123E+00
DAV:   3    -0.361711407264E+03   -0.30420E-01   -0.34291E-01  1168   0.390E+00    0.122E+00
DAV:   4    -0.361710009472E+03    0.13978E-02   -0.63546E-02  1232   0.147E+00    0.926E-01
DAV:   5    -0.361708515333E+03    0.14941E-02   -0.19841E-02  1144   0.102E+00    0.703E-01
DAV:   6    -0.361707469779E+03    0.10456E-02   -0.68156E-03   864   0.760E-01    0.559E-01
DAV:   7    -0.361706570712E+03    0.89907E-03   -0.17406E-03   592   0.622E-01    0.409E-01
DAV:   8    -0.361706158498E+03    0.41221E-03   -0.17083E-03   536   0.478E-01    0.309E-01
DAV:   9    -0.361705914786E+03    0.24371E-03   -0.79200E-04   464   0.525E-01    0.233E-01
DAV:  10    -0.361705806819E+03    0.10797E-03   -0.77835E-04   464   0.433E-01    0.176E-01
DAV:  11    -0.361705776202E+03    0.30617E-04   -0.68750E-04   464   0.496E-01    0.134E-01
DAV:  12    -0.361705806950E+03   -0.30748E-04   -0.84794E-04   464   0.396E-01    0.103E-01
DAV:  13    -0.361705839040E+03   -0.32090E-04   -0.54182E-04   440   0.445E-01    0.782E-02
DAV:  14    -0.361705878582E+03   -0.39542E-04   -0.51508E-04   440   0.350E-01
   1 F= -.36170588E+03 E0= -.36170588E+03  d E =-.318960E-28
```

```
* Integrated atomic properties
# Integrable properties 1 to 4
# Id   cp   ncp   Name  Z   mult     Volume            Pop             Lap          electrons
  1    1    1      B    5   --   1.06521392E+01  2.61570240E+00  1.72681109E-01  6.29105756E-01
  2    2    2      B    5   --   1.11311755E+01  2.63426541E+00 -5.52030334E-02  6.37462956E-01
  3    3    3      B    5   --   1.08444601E+01  2.62864683E+00  4.32058674E-01  6.38267496E-01
  4    4    4      B    5   --   1.08969376E+01  2.63194870E+00  1.80809780E-01  6.38342827E-01
  5    5    5      B    5   --   1.06780382E+01  2.62465090E+00 -2.09890911E-01  6.33765466E-01
  6    6    6      B    5   --   1.09814453E+01  2.63588012E+00  3.65474734E-01  6.31004033E-01
  7    7    7      B    5   --   1.08384974E+01  2.63102242E+00  4.82927873E-02  6.38868544E-01
  8    8    8      B    5   --   1.10499622E+01  2.62513769E+00 -2.85564031E-02  6.35448772E-01
  9    9    9      O    8   --   9.25468400E+01  9.51494436E+00  3.55287366E+00  7.54473143E+00
  10   10   10     O    8   --   9.72620640E+01  9.55876049E+00  1.08077825E+01  7.54592128E+00
  11   11   11     O    8   --   9.45323981E+01  9.49075308E+00  2.70401597E+00  7.46901276E+00
  12   12   12     O    8   --   9.44155908E+01  9.49988690E+00 -1.59976313E-01  7.49497912E+00
  13   13   13     O    8   --   9.51174025E+01  9.47745074E+00 -1.37735527E+00  7.46736175E+00
  14   14   14     O    8   --   8.89116085E+01  9.49707201E+00  3.23803399E+00  7.49053423E+00
  15   15   15     O    8   --   9.30825358E+01  9.53367157E+00  6.23931574E+00  7.56454444E+00
  16   16   16     O    8   --   9.55330688E+01  9.48749219E+00  2.34144666E+00  7.51978291E+00
  17   17   17     O    8   --   9.11610827E+01  9.56645765E+00  1.49295175E+01  7.49896873E+00
  18   18   18     O    8   --   9.78003172E+01  9.53453616E+00 -2.33056985E-01  7.54631258E+00
  19   19   19     O    8   --   9.36608041E+01  9.53326748E+00  5.54115619E+00  7.56512708E+00
  20   20   20     O    8   --   8.90447405E+01  9.53325733E+00  1.16769213E+00  7.49432427E+00
  21   21   21     O    8   --   9.69972702E+01  9.46868575E+00 -2.77565301E+00  7.47748151E+00
  22   22   22     O    8   --   1.01008421E+02  9.49551670E+00  1.50190253E+01  7.53068118E+00
  23   23   23     O    8   --   9.57162195E+01  9.56104834E+00  2.12944263E+01  7.51903047E+00
  24   24   24     O    8   --   9.44952301E+01  9.48597368E+00  3.19320028E-01  7.48564140E+00
  25   25   25     O    8   --   9.82394306E+01  9.52908741E+00  4.16907246E+00  7.55456803E+00
  26   26   26     O    8   --   9.73778287E+01  9.49652901E+00  5.19533393E-02  7.51306089E+00
  27   27   27     O    8   --   9.84009157E+01  9.47648001E+00 -2.20271180E+00  7.47202245E+00
  28   28   28     O    8   --   9.98968073E+01  9.66140881E+00  2.81050445E+01  7.55585853E+00
  29   29   29     O    8   --   9.54915274E+01  9.53528164E+00  5.09572887E+00  7.52670555E+00
  30   30   30     O    8   --   8.97931441E+01  9.48038168E+00 -1.54435770E+00  7.50251652E+00
  31   31   31     O    8   --   9.60527910E+01  9.44193749E+00 -3.53302218E-01  7.47453079E+00
  32   32   32     O    8   --   9.72895570E+01  9.64049655E+00 -2.83920358E-02  7.54233571E+00
  33   33   33     Sb   51  --   1.08150137E+02  4.98041983E+01 -2.04918836E+01  1.29071338E+01
  34   34   34     Sb   51  --   1.16985181E+02  4.75691924E+01  1.07683984E+01  1.29147826E+01
  35   35   35     Sb   51  --   1.16140985E+02  4.93993130E+01 -1.25796661E+00  1.28991739E+01
  36   36   36     Sb   51  --   1.12625819E+02  4.74268775E+01 -1.46493230E+00  1.28946861E+01
  37   37   37     Sb   51  --   1.13759453E+02  4.70885680E+01  1.14718815E+01  1.28998482E+01
  38   38   38     Lu   71  --   7.93650424E+01  7.00973626E+01 -5.00335694E+01  2.26790543E+01
  39   39   39     Lu   71  --   7.87803163E+01  6.97174644E+01 -4.75159164E+01  2.26862648E+01
  40   40   40     Lu   71  --   7.99079526E+01  6.68160698E+01 -1.82832781E+01  2.26807567E+01
------------------------------------------------------------------------------------------------
  Sum                            3.17661514E+03  6.97446677E+02 -4.35207426E-12  3.18000000E+02
```

The error bar is the root of the sum of the squares of the two changes in each element's mean. It covers the settings and the choice between these two functionals, and not the choice of how to divide space.

| Element | First run (e) | Lighter settings (e) | HSE06 (e) | ± |
| --- | --- | --- | --- | --- |
| Lu | +2.290 | +2.290 | +2.318 | 0.028 |
| B | +2.394 | +2.380 | +2.365 | 0.020 |
| Sb | +2.061 | +2.062 | +2.097 | 0.035 |
| O | -1.513 | -1.509 | -1.515 | 0.007 |

Hirshfeld's rule divides space otherwise. It shares the density at each point among the atoms in proportion to their free, neutral densities, and usually gives smaller charges. Here it was applied to the smooth valence density of the first run.

```
* Integrated atomic properties
# Integrable properties 1 to 4
# Id   cp   ncp   Name  Z   mult     Volume            Pop             Lap          electrons
  1    1    1      B    5   --   6.79126753E+01  4.76874332E+00  4.06610538E+00  2.79284435E+00
  2    2    2      B    5   --   6.62252928E+01  4.76141173E+00  4.00208537E+00  2.79317645E+00
  3    3    3      B    5   --   6.64258101E+01  4.77915848E+00  4.00556017E+00  2.81067978E+00
  4    4    4      B    5   --   6.58957460E+01  4.77314142E+00  4.00008612E+00  2.80505678E+00
  5    5    5      B    5   --   6.69692891E+01  4.77633501E+00  4.05539347E+00  2.80975497E+00
  6    6    6      B    5   --   6.72373897E+01  4.76481254E+00  4.03282420E+00  2.78860850E+00
  7    7    7      B    5   --   6.77137940E+01  4.78384402E+00  3.99753927E+00  2.81617469E+00
  8    8    8      B    5   --   6.83989774E+01  4.77286456E+00  4.02630973E+00  2.80050377E+00
  9    9    9      O    8   --   5.32147118E+01  8.29248859E+00 -2.83189822E+00  6.29626810E+00
  10   10   10     O    8   --   5.48476160E+01  8.30667546E+00 -2.78848081E+00  6.31023137E+00
  11   11   11     O    8   --   5.49230585E+01  8.25338631E+00 -2.78632155E+00  6.25406614E+00
  12   12   12     O    8   --   5.39040393E+01  8.27099007E+00 -2.84700158E+00  6.25551064E+00
  13   13   13     O    8   --   5.55447053E+01  8.25990502E+00 -2.76182908E+00  6.25783741E+00
  14   14   14     O    8   --   5.20089678E+01  8.25094777E+00 -2.85453784E+00  6.25743808E+00
  15   15   15     O    8   --   5.34353134E+01  8.31409442E+00 -2.77919261E+00  6.31871694E+00
  16   16   16     O    8   --   5.37096829E+01  8.26683738E+00 -2.88026043E+00  6.27182988E+00
  17   17   17     O    8   --   5.27131738E+01  8.27644801E+00 -2.84437288E+00  6.27267729E+00
  18   18   18     O    8   --   5.52029604E+01  8.33853087E+00 -2.74675029E+00  6.31357676E+00
  19   19   19     O    8   --   5.33553597E+01  8.30634129E+00 -2.82692744E+00  6.30564838E+00
  20   20   20     O    8   --   5.21888394E+01  8.25605210E+00 -2.85180505E+00  6.26312161E+00
  21   21   21     O    8   --   5.57550578E+01  8.25935647E+00 -2.79570807E+00  6.26008290E+00
  22   22   22     O    8   --   5.67968592E+01  8.28983137E+00 -2.78842023E+00  6.29093120E+00
  23   23   23     O    8   --   5.41708393E+01  8.28524810E+00 -2.82803667E+00  6.28296266E+00
  24   24   24     O    8   --   5.55733849E+01  8.27319237E+00 -2.74737366E+00  6.27074405E+00
  25   25   25     O    8   --   5.58675372E+01  8.31862976E+00 -2.71162858E+00  6.32124165E+00
  26   26   26     O    8   --   5.55637148E+01  8.29124895E+00 -2.76869507E+00  6.28582591E+00
  27   27   27     O    8   --   5.67336494E+01  8.30144633E+00 -2.76920600E+00  6.26150153E+00
  28   28   28     O    8   --   5.63838479E+01  8.31979361E+00 -2.70756448E+00  6.32284417E+00
  29   29   29     O    8   --   5.44695579E+01  8.29377081E+00 -2.77195447E+00  6.29993609E+00
  30   30   30     O    8   --   5.21947446E+01  8.28970157E+00 -2.86835508E+00  6.26510552E+00
  31   31   31     O    8   --   5.58081320E+01  8.31061228E+00 -2.76652705E+00  6.25926791E+00
  32   32   32     O    8   --   5.50384476E+01  8.31409709E+00 -2.74047241E+00  6.31599626E+00
  33   33   33     Sb   51  --   1.63457178E+02  4.87492257E+01  3.97151950E+00  1.43191700E+01
  34   34   34     Sb   51  --   1.73447930E+02  4.87826301E+01  3.87862539E+00  1.43207242E+01
  35   35   35     Sb   51  --   1.74386847E+02  4.87151888E+01  3.94804542E+00  1.43204351E+01
  36   36   36     Sb   51  --   1.71433677E+02  4.91186408E+01  4.05252693E+00  1.43513570E+01
  37   37   37     Sb   51  --   1.72004737E+02  5.04272356E+01  4.00502465E+00  1.43348832E+01
  38   38   38     Lu   71  --   1.57897892E+02  6.86423912E+01  5.01536794E+00  2.43693537E+01
  39   39   39     Lu   71  --   1.59433140E+02  6.82860527E+01  5.04119833E+00  2.43901820E+01
  40   40   40     Lu   71  --   1.58370560E+02  6.79352491E+01  4.96510769E+00  2.43637324E+01
------------------------------------------------------------------------------------------------
  Sum                            3.17661514E+03  6.87776551E+02  2.47860399E-10  3.17999999E+02
```

critic2 took 31.5 s, reading the grids included, with 16 threads (Intel(R) Xeon(R) Processor @ 2.80GHz).

| Element | Valence | Mean N | Hirshfeld charge (e) | Bader charge (e) |
| --- | --- | --- | --- | --- |
| Lu | 25 | 24.374 | +0.626 | +2.290 |
| B | 3 | 2.802 | +0.198 | +2.394 |
| Sb | 15 | 14.329 | +0.671 | +2.061 |
| O | 6 | 6.284 | -0.284 | -1.513 |

The nominal charges are oxidation states that were assumed with the composition, and not calculated, so they need not be this structure's. Against them the mean Bader charges are Lu +2.29 for +3 (76%), B +2.39 for +3 (80%), Sb +2.06 for +3 (69%) and O -1.51 for -2 (76%).

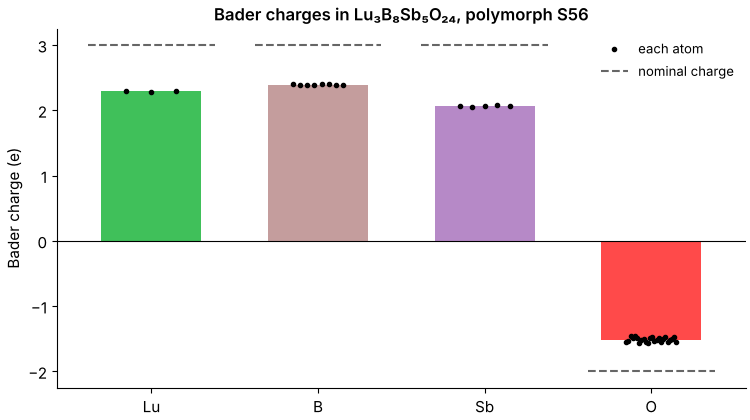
The Bader charge of each atom (dots) and each element's mean (bars), with the assumed nominal charges (dashed).

Neighbours are pairs with no third atom in the sphere that they span, and within 1.2 times either atom's nearest distance, with each distance scaled by the two covalent radii. A contact with under a fifth of the density of the densest one between the same elements is left out, as is one whose line dips twice. Along each pair's straight line the density of all electrons was interpolated, and its least value found. That lies close to the bond critical point of an unbent bond. It is low where closed shells touch, and higher where electrons are shared. Its place divides the distance into two radii.

| Pair | Distance (Å) | In the cell | Least density (e/Å³) | First radius (Å) | Second radius (Å) |
| --- | --- | --- | --- | --- | --- |
| B5–O20 | 1.332 | 1 | 1.595 | 0.44 | 0.89 |
| B8–O17 | 1.336 | 1 | 1.569 | 0.44 | 0.90 |
| B7–O14 | 1.351 | 1 | 1.474 | 0.45 | 0.91 |
| B6–O7 | 1.353 | 1 | 1.504 | 0.45 | 0.91 |
| B7–O24 | 1.358 | 1 | 1.477 | 0.45 | 0.91 |
| B3–O10 | 1.359 | 1 | 1.481 | 0.45 | 0.91 |
| B3–O2 | 1.360 | 1 | 1.470 | 0.45 | 0.91 |
| B1–O18 | 1.362 | 1 | 1.467 | 0.45 | 0.91 |
| B2–O11 | 1.362 | 1 | 1.470 | 0.45 | 0.91 |
| B4–O21 | 1.362 | 1 | 1.461 | 0.45 | 0.91 |
| B4–O1 | 1.365 | 1 | 1.450 | 0.45 | 0.91 |
| B1–O16 | 1.370 | 1 | 1.410 | 0.45 | 0.92 |
| B6–O23 | 1.381 | 1 | 1.371 | 0.46 | 0.93 |
| B2–O15 | 1.383 | 1 | 1.370 | 0.46 | 0.93 |
| B4–O5 | 1.392 | 1 | 1.323 | 0.46 | 0.93 |
| B5–O4 | 1.392 | 1 | 1.340 | 0.46 | 0.93 |
| B8–O13 | 1.393 | 1 | 1.325 | 0.46 | 0.93 |
| B2–O19 | 1.395 | 1 | 1.322 | 0.46 | 0.93 |
| B6–O3 | 1.395 | 1 | 1.323 | 0.46 | 0.93 |
| B5–O6 | 1.396 | 1 | 1.326 | 0.46 | 0.94 |
| B1–O8 | 1.397 | 1 | 1.321 | 0.46 | 0.94 |
| B7–O22 | 1.401 | 1 | 1.308 | 0.46 | 0.94 |
| B3–O12 | 1.403 | 1 | 1.296 | 0.46 | 0.94 |
| B8–O9 | 1.403 | 1 | 1.292 | 0.46 | 0.94 |
| Sb2–O5 | 1.987 | 1 | 0.829 | 1.01 | 0.97 |
| Sb5–O16 | 2.006 | 1 | 0.786 | 1.02 | 0.98 |
| Sb5–O13 | 2.011 | 1 | 0.777 | 1.03 | 0.99 |
| Sb3–O19 | 2.014 | 1 | 0.777 | 1.03 | 0.99 |
| Sb4–O23 | 2.026 | 1 | 0.747 | 1.03 | 0.99 |
| Sb1–O3 | 2.029 | 1 | 0.754 | 1.03 | 0.99 |
| Sb4–O12 | 2.068 | 1 | 0.690 | 1.05 | 1.01 |
| Sb2–O6 | 2.071 | 1 | 0.685 | 1.06 | 1.01 |
| Sb4–O14 | 2.071 | 1 | 0.643 | 1.06 | 1.01 |
| Sb1–O4 | 2.074 | 1 | 0.677 | 1.06 | 1.02 |
| Sb3–O22 | 2.091 | 1 | 0.655 | 1.05 | 1.05 |
| Sb3–O9 | 2.103 | 1 | 0.640 | 1.05 | 1.05 |
| Sb2–O8 | 2.116 | 1 | 0.610 | 1.06 | 1.06 |
| Sb5–O15 | 2.228 | 1 | 0.495 | 1.11 | 1.11 |
| Sb1–O1 | 2.270 | 1 | 0.450 | 1.16 | 1.11 |
| Sb1–O18 | 2.303 | 1 | 0.440 | 1.17 | 1.13 |
| Sb5–O2 | 2.380 | 1 | 0.360 | 1.24 | 1.14 |
| Sb4–O21 | 2.401 | 1 | 0.357 | 1.25 | 1.15 |
| Lu3–O21 | 2.186 | 1 | 0.515 | 1.14 | 1.05 |
| Lu1–O2 | 2.213 | 1 | 0.474 | 1.17 | 1.04 |
| Lu2–O17 | 2.227 | 1 | 0.454 | 1.16 | 1.07 |
| Lu2–O20 | 2.232 | 1 | 0.449 | 1.18 | 1.05 |
| Lu1–O24 | 2.234 | 1 | 0.449 | 1.16 | 1.07 |
| Lu1–O9 | 2.243 | 1 | 0.447 | 1.17 | 1.08 |
| Lu2–O15 | 2.252 | 1 | 0.436 | 1.17 | 1.08 |
| Lu3–O10 | 2.256 | 1 | 0.430 | 1.17 | 1.08 |
| Lu3–O7 | 2.265 | 1 | 0.418 | 1.18 | 1.09 |
| Lu3–O24 | 2.281 | 1 | 0.413 | 1.19 | 1.09 |
| Lu2–O18 | 2.286 | 1 | 0.393 | 1.19 | 1.10 |
| Lu1–O1 | 2.299 | 1 | 0.383 | 1.20 | 1.10 |
| Lu2–O10 | 2.306 | 1 | 0.389 | 1.20 | 1.11 |
| Lu1–O11 | 2.310 | 1 | 0.374 | 1.20 | 1.11 |
| Lu3–O8 | 2.338 | 1 | 0.347 | 1.22 | 1.12 |
| Lu2–O7 | 2.351 | 1 | 0.336 | 1.22 | 1.13 |
| Lu2–O12 | 2.358 | 1 | 0.328 | 1.20 | 1.16 |
| Lu1–O4 | 2.384 | 1 | 0.312 | 1.22 | 1.17 |
| Lu3–O11 | 2.390 | 1 | 0.313 | 1.22 | 1.17 |
| Lu3–O22 | 2.433 | 1 | 0.274 | 1.24 | 1.19 |
| Lu1–O6 | 2.439 | 1 | 0.270 | 1.24 | 1.20 |

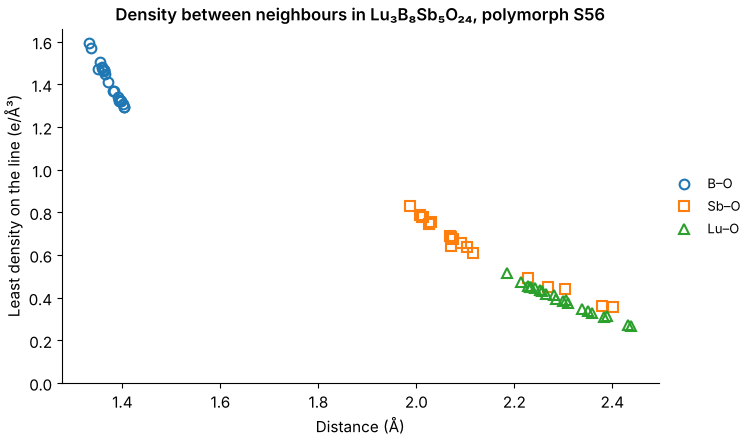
The least electron density on the straight line between each pair of neighbours, against their distance.

This is the density in e/Å³ along the densest contact of each pair of elements, against the share of the way from the first atom to the second.

| Share | B–O, 1.33 Å | Sb–O, 1.99 Å | Lu–O, 2.19 Å |
| --- | --- | --- | --- |
| 0.15 | 13.2 | 36.9 | 66.1 |
| 0.20 | 4.77 | 24.2 | 19.1 |
| 0.25 | 2.31 | 12.9 | 8.26 |
| 0.30 | 1.67 | 5.98 | 4.25 |
| 0.35 | 1.61 | 2.79 | 2.23 |
| 0.40 | 1.76 | 1.47 | 1.19 |
| 0.45 | 2.01 | 0.968 | 0.71 |
| 0.50 | 2.34 | 0.833 | 0.533 |
| 0.55 | 2.77 | 0.885 | 0.539 |
| 0.60 | 3.32 | 1.1 | 0.699 |
| 0.65 | 4.03 | 1.5 | 1.04 |
| 0.70 | 4.9 | 2.15 | 1.64 |
| 0.75 | 5.9 | 3.14 | 2.62 |
| 0.80 | 7.31 | 4.54 | 4.16 |
| 0.85 | 12.4 | 6.31 | 6.23 |

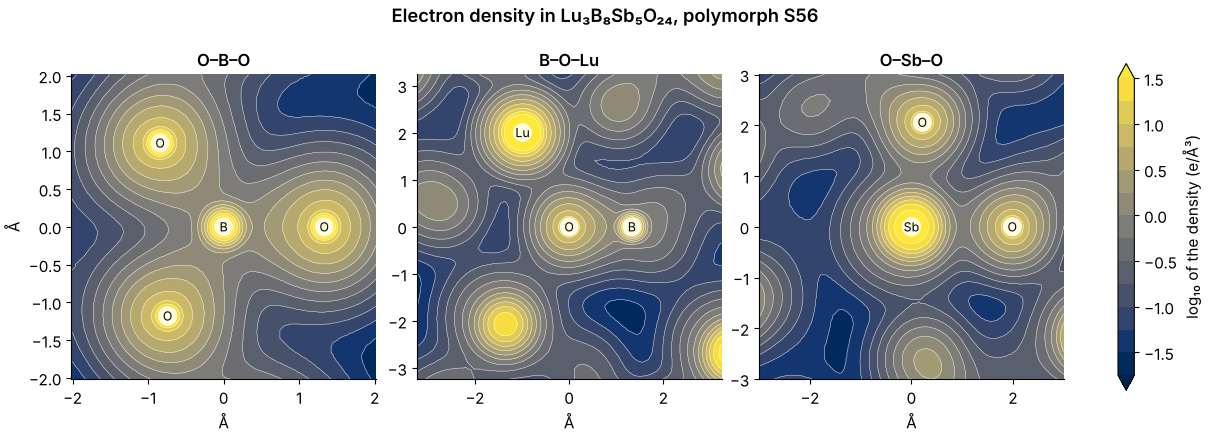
The density of all electrons in planes through O–B–O, B–O–Lu and O–Sb–O, with contours a quarter of a decade apart. Atoms within 0.35 Å of a plane are labelled.

The electron localisation function, ELF, is near 1 where electrons pair, 0.5 in a uniform gas, and near 0 between closed shells. It was found from the smooth valence orbitals on a grid of 40×56×56 points, so it is only qualitative near a nucleus, and means nothing inside the cores. These are its values along the same lines.

| Share | B–O | Sb–O | Lu–O |
| --- | --- | --- | --- |
| 0.25 | 0.51 | 0.04 | 0.69 |
| 0.30 | 0.70 | 0.11 | 0.66 |
| 0.35 | 0.81 | 0.21 | 0.55 |
| 0.40 | 0.86 | 0.28 | 0.36 |
| 0.45 | 0.88 | 0.32 | 0.20 |
| 0.50 | 0.88 | 0.38 | 0.15 |
| 0.55 | 0.88 | 0.51 | 0.26 |
| 0.60 | 0.85 | 0.68 | 0.51 |
| 0.65 | 0.81 | 0.80 | 0.78 |
| 0.70 | 0.74 | 0.83 | 0.87 |
| 0.75 | 0.64 | 0.81 | 0.87 |

| Pair | Mean ELF where the density is least |
| --- | --- |
| B–O | 0.75 |
| Sb–O | 0.33 |
| Lu–O | 0.13 |

Only the outer shell of B counts in this ELF, which raises it beside that element even where a bond is ionic. A high value there doesn't show covalent bonding.

Its maxima above 0.6 that lie over 0.45 Å from every nucleus mark bonding pairs, lone pairs, or the closed outer shell of an anion or a cation. One this close to a heavy atom can lie inside its core. In a void with almost no density the function is unreliable. Those over 0.5 Å beyond the nearest atom's covalent radius aren't listed. This is the highest beside each site.

| Nearest site | ELF | Fractional position | Distance (Å) | Next nearest | Its distance (Å) |
| --- | --- | --- | --- | --- | --- |
| O5 | 0.89 | 0.525 0.875 0.714 | 0.60 | B4 | 1.77 |
| O16 | 0.89 | 0.175 0.589 0.786 | 0.63 | B1 | 1.73 |
| O3 | 0.89 | 0.500 0.268 0.518 | 0.62 | B6 | 1.82 |
| O19 | 0.89 | 0.725 0.089 0.446 | 0.65 | B2 | 1.80 |
| O22 | 0.89 | 0.275 0.161 0.179 | 0.67 | B7 | 0.73 |
| O6 | 0.89 | 0.025 0.036 0.750 | 0.59 | B5 | 1.75 |
| O23 | 0.89 | 0.425 0.464 0.304 | 0.69 | B6 | 0.70 |
| B5 | 0.88 | 0.875 0.268 0.554 | 0.65 | O20 | 0.68 |
| O13 | 0.88 | 0.750 0.571 0.964 | 0.65 | B8 | 1.78 |
| O12 | 0.88 | 0.975 0.643 0.161 | 0.65 | B3 | 0.76 |
| O8 | 0.88 | 0.350 0.786 0.554 | 0.66 | B1 | 0.74 |
| O2 | 0.88 | 0.900 0.768 0.054 | 0.65 | B3 | 0.71 |
| B1 | 0.88 | 0.450 0.643 0.607 | 0.67 | O18 | 0.70 |
| O4 | 0.88 | 0.700 0.143 0.821 | 0.60 | B5 | 1.71 |
| B6 | 0.88 | 0.325 0.536 0.393 | 0.66 | O7 | 0.70 |
| O15 | 0.88 | 0.900 0.732 0.500 | 0.62 | Lu2 | 1.69 |
| B7 | 0.88 | 0.375 0.268 0.089 | 0.67 | O14 | 0.69 |
| O1 | 0.88 | 0.225 0.089 0.946 | 0.60 | B4 | 1.66 |
| O24 | 0.88 | 0.475 0.125 0.125 | 0.65 | B7 | 0.71 |
| O11 | 0.88 | 0.925 0.929 0.286 | 0.66 | B2 | 0.70 |
| O9 | 0.88 | 0.875 0.357 0.946 | 0.63 | B8 | 0.78 |
| O18 | 0.88 | 0.625 0.571 0.571 | 0.60 | Lu2 | 1.69 |
| O17 | 0.88 | 0.900 0.429 0.786 | 0.65 | B8 | 0.69 |
| B8 | 0.88 | 0.825 0.500 0.875 | 0.64 | O13 | 0.75 |
| O10 | 0.88 | 0.775 0.696 0.196 | 0.66 | B3 | 0.72 |
| O21 | 0.88 | 0.400 0.893 0.946 | 0.66 | B4 | 0.71 |
| O7 | 0.88 | 0.225 0.607 0.464 | 0.61 | B6 | 1.71 |
| O20 | 0.88 | 0.825 0.393 0.464 | 0.62 | B5 | 1.71 |
| O14 | 0.87 | 0.475 0.357 0.982 | 0.65 | B7 | 1.67 |
| B2 | 0.87 | 0.875 0.875 0.429 | 0.64 | O15 | 0.75 |
| Sb2 | 0.81 | 0.375 0.196 0.357 | 1.38 | B7 | 2.18 |
| Sb4 | 0.81 | 0.400 0.661 0.857 | 1.35 | O16 | 2.16 |
| Sb5 | 0.80 | 0.800 0.964 0.679 | 1.36 | O6 | 2.15 |
| Sb3 | 0.78 | 0.850 0.464 0.161 | 1.36 | O12 | 2.14 |
| Sb1 | 0.75 | 0.200 0.375 0.857 | 1.35 | B8 | 2.09 |
| Lu1 | 0.71 | 0.900 0.018 0.018 | 0.53 | O11 | 1.83 |
| Lu3 | 0.71 | 0.400 0.804 0.232 | 0.52 | O10 | 1.91 |
| Lu2 | 0.71 | 0.825 0.571 0.518 | 0.55 | O18 | 1.82 |

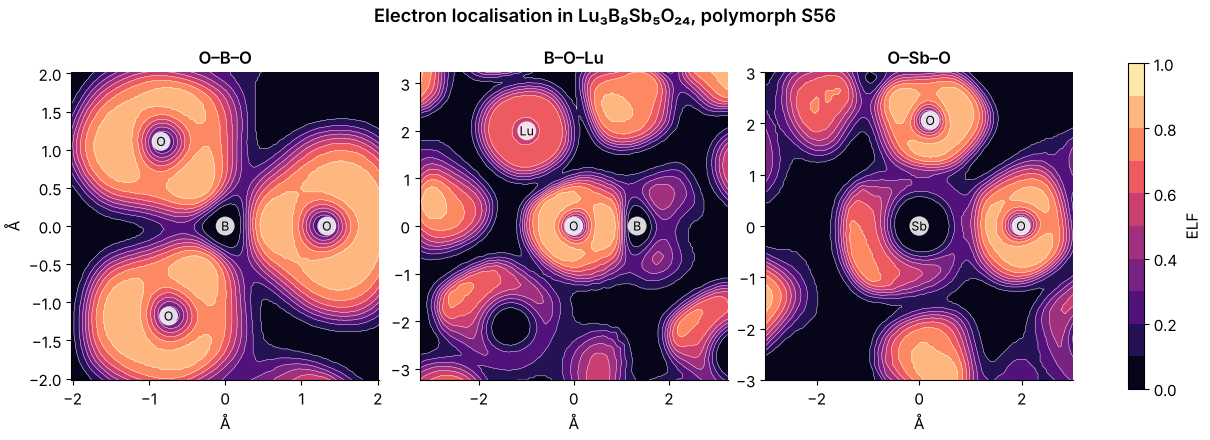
The electron localisation function of the valence electrons in planes through O–B–O, B–O–Lu and O–Sb–O. Atoms within 0.35 Å of a plane are labelled, and values inside their cores mean nothing. Any specks or ragged edges where the density is low are numerical noise.

VASP averages an electron's electrostatic energy in the smooth density over a small sphere round each nucleus. Between atoms of one element, a lower energy tends to bind the core electrons more tightly. It isn't a core level, which also feels exchange and correlation, and the true shape of the atom's own shells inside its sphere. So calculated core levels can split by more or less. These are VASP's values in eV, with the atoms in order of atomic number.

```
 average (electrostatic) potential at core
       1 -30.0693       2 -30.0348       3 -29.6970       4 -29.9660       5 -30.0878
       6 -30.0273       7 -29.9078       8 -29.9373       9-119.8864      10-119.7190
      11-120.4808      12-120.5558      13-120.5505      14-120.6063      15-119.6176
      16-120.4905      17-120.3823      18-119.4531      19-119.6337      20-120.2338
      21-120.4455      22-119.9635      23-120.1019      24-120.2322      25-119.3686
      26-119.8813      27-120.5174      28-119.6523      29-119.8346      30-120.4358
      31-120.3597      32-119.7290      33 -88.6051      34 -88.9332      35 -88.7220
      36 -88.4617      37 -88.6169      38 -38.0001      39 -37.6509      40 -37.9220
```

| Site | Energy at the core (eV) | Below the element's mean (eV) | Madelung potential of the Bader charges (V) | Of the nominal charges (V) |
| --- | --- | --- | --- | --- |
| Lu1 | -38.000 | +0.14 | -23.34 | -30.99 |
| Lu2 | -37.651 | -0.21 | -23.68 | -31.47 |
| Lu3 | -37.922 | +0.06 | -23.31 | -30.98 |
| B1 | -30.069 | +0.10 | -34.70 | -44.67 |
| B2 | -30.035 | +0.07 | -34.89 | -44.99 |
| B3 | -29.697 | -0.27 | -34.57 | -44.37 |
| B4 | -29.966 | 0.00 | -34.49 | -44.36 |
| B5 | -30.088 | +0.12 | -34.52 | -44.34 |
| B6 | -30.027 | +0.06 | -34.92 | -45.05 |
| B7 | -29.908 | -0.06 | -34.24 | -43.69 |
| B8 | -29.937 | -0.03 | -34.58 | -44.34 |
| Sb1 | -88.605 | -0.06 | -20.67 | -29.39 |
| Sb2 | -88.933 | +0.27 | -20.50 | -29.30 |
| Sb3 | -88.722 | +0.05 | -20.92 | -29.55 |
| Sb4 | -88.462 | -0.21 | -21.27 | -29.87 |
| Sb5 | -88.617 | -0.05 | -21.16 | -29.96 |
| O1 | -119.886 | -0.20 | +21.10 | +27.06 |
| O2 | -119.719 | -0.37 | +21.29 | +27.34 |
| O3 | -120.481 | +0.39 | +19.85 | +26.62 |
| O4 | -120.556 | +0.47 | +20.60 | +26.98 |
| O5 | -120.550 | +0.46 | +20.26 | +27.29 |
| O6 | -120.606 | +0.52 | +20.98 | +27.81 |
| O7 | -119.618 | -0.47 | +21.40 | +26.66 |
| O8 | -120.490 | +0.40 | +20.86 | +27.03 |
| O9 | -120.382 | +0.29 | +20.73 | +27.28 |
| O10 | -119.453 | -0.64 | +20.95 | +26.26 |
| O11 | -119.634 | -0.46 | +21.08 | +26.23 |
| O12 | -120.234 | +0.14 | +20.92 | +27.70 |
| O13 | -120.445 | +0.36 | +20.14 | +27.09 |
| O14 | -119.963 | -0.13 | +21.59 | +28.42 |
| O15 | -120.102 | +0.01 | +20.50 | +26.50 |
| O16 | -120.232 | +0.14 | +20.96 | +27.97 |
| O17 | -119.369 | -0.72 | +21.28 | +26.87 |
| O18 | -119.881 | -0.21 | +20.55 | +26.48 |
| O19 | -120.517 | +0.43 | +19.79 | +26.55 |
| O20 | -119.652 | -0.44 | +21.58 | +27.56 |
| O21 | -119.835 | -0.25 | +21.04 | +27.14 |
| O22 | -120.436 | +0.35 | +21.22 | +28.08 |
| O23 | -120.360 | +0.27 | +19.78 | +26.42 |
| O24 | -119.729 | -0.36 | +21.35 | +26.97 |

The Madelung potentials are Ewald sums over point charges at the other nuclei. A higher one binds electrons more tightly, but it leaves out the atom's own charge and the shapes of its neighbours, so it need not follow small shifts. Their energy, E = ½ Σ qV, is -22.45 eV per atom with the Bader charges and -38.66 with the nominal ones.

## Thermal expansion and heat capacity of polymorph S56

The phonons here are calculated in the learned interatomic potential that was used for the structure search.

A harmonic crystal doesn't expand. A real one does because its frequencies change with strain, so that straining it can lower the phonons' free energy at the cost of some elastic energy. Two routes are taken. The first expands to first order about the static structure, which gives every direction. The second finds the least of the free energy over several volumes, which also gives the bulk modulus against temperature, but it keeps the static shape of the cell at each volume. Neither includes the change of frequency that the phonons' own amplitudes bring.

### Polymorph S56

The structure (P1, 40 atoms) was taken from DFT and relaxed again in the learned potential, since phonons need a structure at rest in the forces that are used. Its volume went from 11.768 to 11.765 Å³ per atom, a change of 0.0%, and the furthest that an atom moved within the cell was 0.068 Å. The conventional cell is then a = 6.603, b = 9.328 and c = 9.320 Å, with α = 62.4°, β = 70.2° and γ = 72.0°.

The force constants come from moving each of the 40 atoms of the primitive cell by ±0.02 Å along three axes, in a supercell of 3480 atoms whose shortest repeat is 36.4 Å. On a mesh of 10×6×6 wave vectors, which avoids Γ, the frequencies reach 43.73 THz and average 15.05 THz. As interpolated, the lowest is imaginary, at 0.40i THz, and the 0.00% of the modes that are imaginary or under 0.1 THz are left out of every sum.

The softest interpolated modes were calculated again in supercells that hold their wave vectors, which are given in the conventional cell's reciprocal axes.

| q | Atoms in the supercell | Lowest mode as interpolated (THz) | Calculated directly (THz) |
| --- | --- | --- | --- |
| (−1/30, 1/10, −1/15) | 1200 | 0.42i | 0.51 |
| (0, 1/5, 0) | 200 | 0.35i | 0.65 |

The mesh's modes are spread as follows, per atom of the crystal. Each mode is divided among the elements by their shares of its kinetic energy.

| Frequency (THz) | All | B | O | Sb | Lu |
| --- | --- | --- | --- | --- | --- |
| 0.00 to 1.46 | 0.0339 | 0.0015 | 0.0083 | 0.0138 | 0.0104 |
| 1.46 to 2.92 | 0.2306 | 0.0078 | 0.0526 | 0.0984 | 0.0717 |
| 2.92 to 4.37 | 0.2807 | 0.0088 | 0.0795 | 0.1095 | 0.0829 |
| 4.37 to 5.83 | 0.2869 | 0.0149 | 0.1560 | 0.0815 | 0.0345 |
| 5.83 to 7.29 | 0.2686 | 0.0183 | 0.2129 | 0.0261 | 0.0113 |
| 7.29 to 8.75 | 0.2269 | 0.0182 | 0.1900 | 0.0124 | 0.0062 |
| 8.75 to 10.21 | 0.1464 | 0.0148 | 0.1224 | 0.0058 | 0.0034 |
| 10.21 to 11.66 | 0.1218 | 0.0138 | 0.1003 | 0.0055 | 0.0022 |
| 11.66 to 13.12 | 0.0854 | 0.0102 | 0.0684 | 0.0061 | 0.0008 |
| 13.12 to 14.58 | 0.0918 | 0.0119 | 0.0714 | 0.0079 | 0.0007 |
| 14.58 to 16.04 | 0.0268 | 0.0033 | 0.0207 | 0.0027 | 0.0001 |
| 16.04 to 17.49 | 0.1250 | 0.0108 | 0.1135 | 0.0005 | 0.0001 |
| 17.49 to 18.95 | 0.0750 | 0.0072 | 0.0674 | 0.0004 | 0.0001 |
| 18.95 to 20.41 | 0.1072 | 0.0162 | 0.0896 | 0.0013 | 0.0001 |
| 20.41 to 21.87 | 0.1968 | 0.0855 | 0.1094 | 0.0017 | 0.0001 |
| 21.87 to 23.33 | 0.0960 | 0.0618 | 0.0337 | 0.0004 | 0.0001 |
| 27.70 to 29.16 | 0.1750 | 0.0033 | 0.1710 | 0.0006 | 0.0001 |
| 29.16 to 30.62 | 0.0250 | 0.0007 | 0.0242 | 0.0001 | 0.0000 |
| 33.53 to 34.99 | 0.0439 | 0.0324 | 0.0114 | 0.0001 | 0.0000 |
| 34.99 to 36.45 | 0.0638 | 0.0465 | 0.0171 | 0.0001 | 0.0000 |
| 36.45 to 37.91 | 0.0810 | 0.0581 | 0.0228 | 0.0001 | 0.0000 |
| 37.91 to 39.36 | 0.0458 | 0.0334 | 0.0124 | 0.0000 | 0.0000 |
| 39.36 to 40.82 | 0.0647 | 0.0474 | 0.0172 | 0.0000 | 0.0000 |
| 40.82 to 42.28 | 0.0647 | 0.0472 | 0.0175 | 0.0000 | 0.0000 |
| 42.28 to 43.74 | 0.0361 | 0.0259 | 0.0101 | 0.0000 | 0.0000 |

#### Heat capacity and entropy

With x = hν/kT, a mode adds k·x²eˣ/(eˣ − 1)² to the heat capacity, k[x/(eˣ − 1) − ln(1 − e⁻ˣ)] to the entropy, and hν/2 + kT ln(1 − e⁻ˣ) to the free energy. These are averaged over the mesh, and given per atom. The mean square frequency is 367.83 THz², which corresponds to a Debye temperature of (h/k)·√(5⟨ν²⟩/3) = 1188 K.

| T (K) | Free energy (meV) | Energy (meV) | Entropy (k) | Cv (k) | Cv (J/(g K)) |
| --- | --- | --- | --- | --- | --- |
| 0 | 93.34 | 93.34 | 0.0000 | 0.0000 | 0.0000 |
| 30 | 93.30 | 93.46 | 0.0591 | 0.1513 | 0.0314 |
| 40 | 93.23 | 93.63 | 0.1177 | 0.2634 | 0.0546 |
| 50 | 93.10 | 93.91 | 0.1892 | 0.3820 | 0.0792 |
| 75 | 92.47 | 95.05 | 0.3991 | 0.6669 | 0.1383 |
| 100 | 91.37 | 96.75 | 0.6252 | 0.9091 | 0.1885 |
| 125 | 89.77 | 98.93 | 0.8503 | 1.1098 | 0.2301 |
| 150 | 87.71 | 101.51 | 1.0681 | 1.2798 | 0.2653 |
| 200 | 82.21 | 107.65 | 1.4759 | 1.5576 | 0.3229 |
| 250 | 75.04 | 114.85 | 1.8481 | 1.7791 | 0.3688 |
| 300 | 66.33 | 122.92 | 2.1891 | 1.9603 | 0.4064 |
| 350 | 56.21 | 131.70 | 2.5029 | 2.1102 | 0.4375 |
| 400 | 44.80 | 141.07 | 2.7930 | 2.2347 | 0.4633 |
| 450 | 32.18 | 150.93 | 3.0624 | 2.3383 | 0.4848 |
| 500 | 18.43 | 161.20 | 3.3134 | 2.4247 | 0.5027 |
| 600 | −12.12 | 182.70 | 3.7679 | 2.5577 | 0.5303 |
| 700 | −46.35 | 205.17 | 4.1697 | 2.6523 | 0.5499 |
| 800 | −83.86 | 228.34 | 4.5286 | 2.7211 | 0.5641 |
| 900 | −124.30 | 252.01 | 4.8522 | 2.7721 | 0.5747 |
| 1000 | −167.40 | 276.08 | 5.1463 | 2.8108 | 0.5827 |

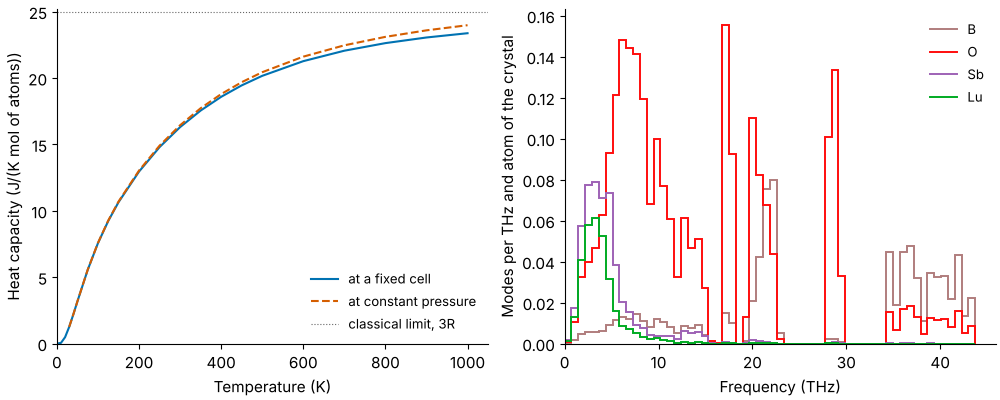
The lattice's heat capacity in S56 (left), and the density of the phonons from which it comes, divided among the elements by their shares of each mode's kinetic energy (right).

#### Stiffness

The cell was strained by ±0.6% in each of the six Voigt directions, with shears as engineering strains, and its atoms were relaxed each time. x, y and z are the Cartesian axes in which the conventional cell's unit vectors are a = (1.000, 0.002, −0.001), b = (0.307, 0.952, 0.000), c = (0.340, 0.377, 0.862). Stresses are in GPa, and positive in tension.

| Strain | xx | yy | zz | yz | xz | xy | Energy (meV/atom) | Largest shift (Å) |
| --- | --- | --- | --- | --- | --- | --- | --- | --- |
| +xx | 0.854 | 0.288 | 0.253 | 0.052 | −0.081 | −0.206 | 0.191 | 0.017 |
| −xx | −0.911 | −0.314 | −0.270 | −0.051 | 0.097 | 0.215 | 0.198 | 0.015 |
| +yy | 0.295 | 0.866 | 0.139 | −0.109 | 0.010 | 0.021 | 0.198 | 0.021 |
| −yy | −0.311 | −0.926 | −0.146 | 0.106 | −0.008 | −0.038 | 0.206 | 0.021 |
| +zz | 0.254 | 0.135 | 1.076 | 0.000 | 0.194 | 0.007 | 0.244 | 0.017 |
| −zz | −0.270 | −0.151 | −1.132 | −0.010 | −0.206 | −0.016 | 0.252 | 0.017 |
| +yz | 0.048 | −0.113 | 0.001 | 0.229 | −0.008 | −0.048 | 0.051 | 0.016 |
| −yz | −0.054 | 0.106 | −0.010 | −0.225 | 0.009 | 0.047 | 0.054 | 0.017 |
| +xz | −0.093 | 0.006 | 0.199 | −0.009 | 0.247 | 0.076 | 0.059 | 0.012 |
| −xz | 0.085 | −0.012 | −0.205 | 0.009 | −0.243 | −0.076 | 0.058 | 0.013 |
| +xy | −0.210 | 0.026 | 0.011 | −0.048 | 0.077 | 0.312 | 0.073 | 0.010 |
| −xy | 0.210 | −0.032 | −0.013 | 0.048 | −0.075 | −0.313 | 0.069 | 0.010 |

Each column of the stiffness is the difference between two such stresses over 0.012. So C₁₁ = (0.854 − (−0.911))/0.012 = 147.1 GPa. Making the matrix symmetric and giving it the relaxed structure's symmetry changes no entry by more than 0.2 GPa.

| C (GPa) | xx | yy | zz | yz | xz | xy |
| --- | --- | --- | --- | --- | --- | --- |
| xx | 147.1 | 50.4 | 43.6 | 8.6 | −14.8 | −35.0 |
| yy | 50.4 | 149.3 | 23.8 | −18.1 | 1.5 | 4.9 |
| zz | 43.6 | 23.8 | 184.0 | 0.8 | 33.5 | 2.0 |
| yz | 8.6 | −18.1 | 0.8 | 37.8 | −1.4 | −8.0 |
| xz | −14.8 | 1.5 | 33.5 | −1.4 | 40.9 | 12.7 |
| xy | −35.0 | 4.9 | 2.0 | −8.0 | 12.7 | 52.1 |

Its least eigenvalue is 26.4 GPa, so it resists every strain. Its inverse is the compliance S, and one over the sum of S's upper left nine entries is the static bulk modulus under even pressure, 75.1 GPa.

#### Grüneisen parameters

The force constants were calculated again in each of the twelve strained cells. A mode with eigenvector e and angular frequency ω then has γᵢ = −⟨e|∂D/∂εᵢ|e⟩/(2ω²) = −∂ln ω/∂εᵢ, where D is the dynamical matrix, and its volume parameter is the mean of γ along x, y and z. The optical modes at Γ are these. Modes within 0.005 THz share their mean. No separate long-range electric term is added to the phonons, so the splitting of longitudinal from transverse optical modes is missing at Γ and rough near it.

| Mode | THz | Mostly | γ xx | γ yy | γ zz | γ volume |
| --- | --- | --- | --- | --- | --- | --- |
| 4 | 1.57 | Sb 50% | 8.08 | 13.24 | 7.16 | 9.49 |
| 5 | 1.86 | Sb 58% | 2.15 | 8.86 | 3.21 | 4.74 |
| 6 | 2.25 | Sb 51% | 1.40 | 0.03 | 1.60 | 1.01 |
| 7 | 2.35 | Sb 57% | 1.06 | 1.32 | 1.77 | 1.38 |
| 8 | 2.51 | Sb 39% | 0.66 | 1.35 | 0.76 | 0.92 |
| 9 | 2.58 | Lu 34% | 0.67 | 1.86 | −0.26 | 0.76 |
| 10 | 2.86 | Lu 45% | 1.81 | 0.78 | 1.61 | 1.40 |
| 11 | 2.94 | Lu 42% | 1.64 | 1.80 | 2.27 | 1.90 |
| 12 | 3.01 | Lu 54% | 1.44 | 1.64 | 2.49 | 1.86 |
| 13 | 3.09 | Sb 47% | 0.81 | 0.60 | 0.81 | 0.74 |
| 14 | 3.24 | Sb 55% | 0.93 | 1.30 | 1.21 | 1.15 |
| 15 | 3.46 | O 48% | 2.29 | 3.00 | 0.37 | 1.89 |
| 16 | 3.61 | Sb 47% | 1.09 | 2.44 | 0.59 | 1.37 |
| 17 | 3.67 | Sb 43% | 1.69 | 1.31 | 1.18 | 1.39 |
| 18 | 3.86 | Sb 48% | 1.52 | 1.84 | 0.37 | 1.24 |
| 19 | 3.92 | Lu 39% | 0.71 | 0.53 | 1.03 | 0.76 |
| 20 | 4.11 | Sb 42% | 2.03 | 1.91 | 1.14 | 1.69 |
| 21 | 4.27 | Sb 39% | 1.17 | 1.02 | 1.14 | 1.11 |
| 22 | 4.33 | O 43% | 1.04 | 0.83 | 0.14 | 0.67 |
| 23 | 4.45 | O 47% | 1.05 | 1.69 | 0.98 | 1.24 |
| 24 | 4.66 | Sb 48% | 0.45 | 1.56 | 0.01 | 0.67 |
| 25 | 4.78 | Sb 42% | 0.59 | 0.05 | 1.72 | 0.78 |
| 26 | 4.82 | O 63% | 1.36 | 2.51 | 1.43 | 1.77 |
| 27 | 5.03 | O 41% | 0.43 | 0.57 | 0.43 | 0.48 |
| 28 | 5.05 | O 68% | 0.50 | 1.05 | 1.20 | 0.92 |
| 29 | 5.15 | O 60% | 1.00 | 1.25 | 0.94 | 1.06 |
| 30 | 5.25 | O 47% | 0.38 | 1.37 | 0.21 | 0.65 |
| 31 | 5.39 | O 72% | 1.05 | 0.68 | 1.49 | 1.08 |
| 32 | 5.52 | O 65% | 0.92 | 0.40 | 1.19 | 0.84 |
| 33 | 5.71 | O 64% | 0.54 | 1.29 | 0.87 | 0.90 |
| 34 | 5.76 | O 64% | 1.03 | 1.93 | 0.48 | 1.15 |
| 35 | 6.05 | O 75% | 1.00 | 0.71 | 0.85 | 0.85 |
| 36 | 6.08 | O 80% | 0.95 | 0.58 | 0.97 | 0.83 |
| 37 | 6.19 | O 78% | 0.53 | 1.07 | 0.45 | 0.68 |
| 38 | 6.37 | O 81% | 0.29 | 0.34 | 0.42 | 0.35 |
| 39 | 6.47 | O 80% | 0.86 | 0.22 | 0.24 | 0.44 |
| 40 | 6.63 | O 77% | 1.55 | 1.88 | 0.94 | 1.46 |
| 41 | 6.72 | O 78% | 0.57 | 1.15 | 0.60 | 0.77 |
| 42 | 6.86 | O 75% | 0.66 | 0.69 | 1.01 | 0.78 |
| 43 | 7.12 | O 84% | 0.54 | 1.13 | 1.02 | 0.90 |
| 44 | 7.13 | O 87% | 0.61 | 1.01 | 0.53 | 0.72 |
| 45 | 7.24 | O 86% | 0.16 | 0.93 | 0.43 | 0.51 |
| 46 | 7.55 | O 86% | 1.05 | 1.13 | 1.22 | 1.13 |
| 47 | 7.60 | O 79% | 0.57 | 0.76 | 1.08 | 0.80 |
| 48 | 7.85 | O 82% | 0.32 | 0.90 | 1.62 | 0.95 |
| 49 | 7.86 | O 85% | 1.01 | 0.79 | 1.10 | 0.96 |
| 50 | 8.02 | O 84% | 0.86 | 0.94 | 1.28 | 1.03 |
| 51 | 8.10 | O 85% | 1.23 | 1.39 | 0.51 | 1.04 |
| 52 | 8.18 | O 86% | 1.06 | 1.07 | 0.79 | 0.97 |
| 53 | 8.49 | O 82% | 0.69 | 1.25 | 0.53 | 0.83 |
| 54 | 8.50 | O 82% | 1.09 | 1.52 | 0.12 | 0.91 |
| 55 | 8.91 | O 84% | 0.99 | 0.83 | 0.73 | 0.85 |
| 56 | 9.39 | O 83% | 1.29 | 1.14 | 1.05 | 1.16 |
| 57 | 9.52 | O 89% | 2.44 | 0.67 | 0.32 | 1.14 |
| 58 | 9.81 | O 84% | 1.55 | 1.19 | 0.79 | 1.18 |
| 59 | 10.11 | O 84% | 1.62 | 0.88 | 1.33 | 1.28 |
| 60 | 10.20 | O 84% | 1.80 | 0.83 | 1.44 | 1.36 |
| 61 | 10.61 | O 82% | 0.63 | 1.55 | 0.21 | 0.80 |
| 62 | 10.82 | O 84% | 0.47 | 0.38 | 1.09 | 0.65 |
| 63 | 11.31 | O 84% | −0.01 | 0.51 | 0.66 | 0.39 |
| 64 | 11.64 | O 84% | 0.47 | 0.48 | 1.31 | 0.75 |
| 65 | 11.87 | O 82% | 1.48 | 0.42 | 0.23 | 0.71 |
| 66 | 12.37 | O 82% | 1.23 | 0.23 | 0.33 | 0.60 |
| 67 | 12.80 | O 79% | 1.24 | 0.66 | 0.25 | 0.71 |
| 68 | 12.92 | O 79% | 0.47 | 0.81 | 0.23 | 0.50 |
| 69 | 13.48 | O 81% | 0.44 | 0.52 | 0.16 | 0.37 |
| 70 | 14.27 | O 77% | −0.33 | 0.55 | 0.54 | 0.25 |
| 71 | 14.37 | O 80% | −0.56 | −0.55 | 1.00 | −0.04 |
| 72 | 14.95 | O 79% | −0.41 | −0.68 | 0.51 | −0.20 |
| 73 | 16.78 | O 91% | 0.09 | 0.32 | 0.05 | 0.16 |
| 74 | 16.81 | O 90% | −0.04 | 0.17 | −0.15 | 0.00 |
| 75 | 17.06 | O 91% | −0.02 | 0.24 | 0.09 | 0.10 |
| 76 | 17.23 | O 90% | 0.12 | −0.03 | 0.12 | 0.07 |
| 77 | 17.30 | O 91% | −0.01 | −0.04 | −0.08 | −0.04 |
| 78 | 17.63 | O 90% | 0.12 | 0.04 | 0.26 | 0.14 |
| 79 | 17.72 | O 90% | 0.12 | 0.00 | 0.17 | 0.10 |
| 80 | 17.84 | O 89% | 0.08 | 0.02 | 0.15 | 0.08 |
| 81 | 19.75 | O 91% | −0.07 | 0.53 | 0.74 | 0.40 |
| 82 | 19.99 | O 81% | 0.32 | 0.24 | 0.21 | 0.26 |
| 83 | 20.08 | O 83% | 0.04 | −0.05 | 0.39 | 0.13 |
| 84 | 20.24 | O 85% | 0.23 | 0.14 | 0.35 | 0.24 |
| 85 | 20.41 | O 81% | 0.11 | 0.14 | 0.36 | 0.20 |
| 86 | 20.60 | O 69% | 0.32 | 0.24 | 0.08 | 0.21 |
| 87 | 20.85 | O 69% | 0.02 | 0.44 | 0.48 | 0.32 |
| 88 | 21.08 | B 60% | −0.05 | 0.13 | 0.14 | 0.08 |
| 89 | 21.20 | B 64% | 0.06 | 0.02 | 0.02 | 0.04 |
| 90 | 21.27 | B 53% | 0.17 | 0.04 | 0.00 | 0.07 |
| 91 | 21.41 | O 61% | 0.17 | 0.19 | 0.11 | 0.16 |
| 92 | 21.71 | O 52% | 0.24 | −0.07 | 0.18 | 0.12 |
| 93 | 21.81 | B 70% | 0.08 | 0.07 | 0.03 | 0.06 |
| 94 | 21.98 | B 72% | 0.00 | 0.01 | −0.11 | −0.03 |
| 95 | 22.10 | B 54% | 0.11 | −0.02 | 0.20 | 0.10 |
| 96 | 22.40 | B 70% | 0.01 | 0.04 | 0.06 | 0.04 |
| 97 | 27.92 | O 99% | 0.06 | 0.35 | 0.39 | 0.27 |
| 98 | 28.29 | O 97% | 0.11 | 0.47 | 0.55 | 0.37 |
| 99 | 28.37 | O 97% | 0.47 | 0.23 | 0.25 | 0.32 |
| 100 | 28.43 | O 98% | 0.40 | 0.31 | 0.23 | 0.31 |
| 101 | 28.56 | O 98% | 0.25 | 0.14 | 0.54 | 0.31 |
| 102 | 28.64 | O 97% | 0.34 | 0.28 | 0.40 | 0.34 |
| 103 | 28.79 | O 98% | −0.05 | −0.18 | 0.35 | 0.04 |
| 104 | 29.23 | O 97% | 0.40 | 0.16 | −0.01 | 0.18 |
| 105 | 34.40 | B 75% | 0.42 | 0.64 | 0.65 | 0.57 |
| 106 | 34.86 | B 74% | 0.56 | 0.55 | 0.60 | 0.57 |
| 107 | 35.74 | B 73% | 0.41 | 0.37 | 0.46 | 0.41 |
| 108 | 36.03 | B 73% | 0.26 | 0.32 | 0.50 | 0.36 |
| 109 | 36.48 | B 71% | 0.19 | 0.18 | 0.25 | 0.21 |
| 110 | 36.53 | B 72% | 0.41 | 0.53 | 0.36 | 0.43 |
| 111 | 36.86 | B 72% | 0.30 | 0.50 | 0.53 | 0.44 |
| 112 | 37.76 | B 71% | 0.21 | 0.48 | 0.31 | 0.33 |
| 113 | 38.81 | B 74% | 0.31 | 0.19 | 0.30 | 0.27 |
| 114 | 39.24 | B 73% | 0.34 | 0.14 | 0.33 | 0.27 |
| 115 | 39.72 | B 74% | 0.09 | 0.30 | 0.35 | 0.25 |
| 116 | 40.36 | B 73% | −0.01 | 0.15 | 0.24 | 0.13 |
| 117 | 41.22 | B 74% | 0.13 | −0.01 | 0.39 | 0.17 |
| 118 | 41.60 | B 74% | 0.17 | 0.26 | 0.14 | 0.19 |
| 119 | 42.21 | B 72% | 0.11 | 0.13 | 0.27 | 0.17 |
| 120 | 43.02 | B 72% | 0.11 | −0.12 | 0.29 | 0.09 |

Over the whole mesh, with the branches numbered by frequency at each wave vector:

| Branch | Range (THz) | Mean γ | Its standard deviation | Heat capacity at 300 K (k) | Mostly |
| --- | --- | --- | --- | --- | --- |
| 1 | 0.40i to 1.56 | 5.39 | 2.69 | 0.991 | Sb 42% |
| 2 | 0.43 to 1.85 | 2.68 | 1.79 | 0.995 | Sb 41% |
| 3 | 0.55 to 2.04 | 2.87 | 1.61 | 0.994 | Sb 40% |
| 4 | 1.56 to 2.20 | 2.04 | 1.25 | 0.992 | Sb 41% |
| 5 | 1.87 to 2.29 | 1.93 | 0.82 | 0.991 | Sb 44% |
| 6 | 2.03 to 2.41 | 1.85 | 0.52 | 0.990 | Sb 47% |
| 7 | 2.22 to 2.50 | 1.59 | 0.46 | 0.988 | Sb 46% |
| 8 | 2.35 to 2.64 | 1.37 | 0.44 | 0.987 | Sb 44% |
| 9 | 2.48 to 2.77 | 1.37 | 0.47 | 0.985 | Sb 42% |
| 10 | 2.66 to 2.91 | 1.49 | 0.41 | 0.984 | Sb 40% |
| 11 | 2.79 to 3.02 | 1.40 | 0.38 | 0.982 | Sb 40% |
| 12 | 2.90 to 3.18 | 1.34 | 0.33 | 0.980 | Sb 43% |
| 13 | 3.01 to 3.31 | 1.19 | 0.37 | 0.979 | Sb 43% |
| 14 | 3.11 to 3.42 | 1.22 | 0.25 | 0.977 | Sb 42% |
| 15 | 3.29 to 3.57 | 1.31 | 0.30 | 0.975 | Sb 42% |
| 16 | 3.37 to 3.70 | 1.24 | 0.30 | 0.973 | Sb 37% |
| 17 | 3.58 to 3.87 | 1.28 | 0.29 | 0.971 | Sb 35% |
| 18 | 3.68 to 4.00 | 1.37 | 0.24 | 0.969 | Sb 36% |
| 19 | 3.83 to 4.11 | 1.43 | 0.26 | 0.967 | Sb 36% |
| 20 | 3.93 to 4.21 | 1.41 | 0.30 | 0.965 | Sb 37% |
| 21 | 4.12 to 4.32 | 1.02 | 0.32 | 0.963 | Sb 38% |
| 22 | 4.22 to 4.46 | 0.91 | 0.21 | 0.961 | Sb 39% |
| 23 | 4.35 to 4.63 | 0.96 | 0.26 | 0.958 | O 40% |
| 24 | 4.53 to 4.74 | 0.89 | 0.23 | 0.955 | O 46% |
| 25 | 4.62 to 4.84 | 0.82 | 0.29 | 0.953 | O 46% |
| 26 | 4.73 to 4.94 | 0.94 | 0.22 | 0.952 | O 43% |
| 27 | 4.83 to 5.05 | 0.97 | 0.25 | 0.949 | O 43% |
| 28 | 4.94 to 5.17 | 0.94 | 0.22 | 0.947 | O 53% |
| 29 | 5.08 to 5.30 | 0.91 | 0.22 | 0.945 | O 59% |
| 30 | 5.21 to 5.45 | 0.83 | 0.23 | 0.942 | O 62% |
| 31 | 5.32 to 5.53 | 0.86 | 0.30 | 0.939 | O 66% |
| 32 | 5.42 to 5.71 | 1.03 | 0.25 | 0.937 | O 67% |
| 33 | 5.63 to 5.88 | 0.77 | 0.27 | 0.933 | O 72% |
| 34 | 5.74 to 5.99 | 0.69 | 0.18 | 0.930 | O 74% |
| 35 | 5.90 to 6.09 | 0.67 | 0.18 | 0.927 | O 77% |
| 36 | 6.01 to 6.22 | 0.63 | 0.16 | 0.924 | O 78% |
| 37 | 6.17 to 6.37 | 0.77 | 0.15 | 0.920 | O 77% |
| 38 | 6.26 to 6.49 | 0.70 | 0.19 | 0.918 | O 80% |
| 39 | 6.39 to 6.63 | 0.73 | 0.15 | 0.914 | O 80% |
| 40 | 6.48 to 6.78 | 0.76 | 0.15 | 0.911 | O 80% |
| 41 | 6.67 to 6.89 | 0.75 | 0.20 | 0.907 | O 79% |
| 42 | 6.88 to 7.06 | 0.80 | 0.18 | 0.903 | O 80% |
| 43 | 6.99 to 7.18 | 0.74 | 0.17 | 0.900 | O 82% |
| 44 | 7.12 to 7.33 | 0.69 | 0.21 | 0.896 | O 82% |
| 45 | 7.25 to 7.51 | 0.84 | 0.16 | 0.891 | O 82% |
| 46 | 7.49 to 7.66 | 0.93 | 0.15 | 0.887 | O 83% |
| 47 | 7.59 to 7.79 | 0.97 | 0.14 | 0.883 | O 83% |
| 48 | 7.73 to 7.92 | 1.01 | 0.15 | 0.879 | O 84% |
| 49 | 7.84 to 8.08 | 0.97 | 0.14 | 0.875 | O 84% |
| 50 | 7.98 to 8.15 | 0.95 | 0.12 | 0.872 | O 85% |
| 51 | 8.11 to 8.36 | 0.97 | 0.15 | 0.867 | O 85% |
| 52 | 8.20 to 8.57 | 0.97 | 0.13 | 0.863 | O 85% |
| 53 | 8.33 to 8.80 | 1.04 | 0.14 | 0.857 | O 84% |
| 54 | 8.57 to 9.20 | 1.01 | 0.13 | 0.848 | O 82% |
| 55 | 8.94 to 9.48 | 1.01 | 0.18 | 0.838 | O 83% |
| 56 | 9.31 to 9.67 | 1.20 | 0.15 | 0.829 | O 84% |
| 57 | 9.54 to 9.79 | 1.28 | 0.11 | 0.822 | O 86% |
| 58 | 9.70 to 10.05 | 1.11 | 0.12 | 0.817 | O 84% |
| 59 | 9.95 to 10.24 | 1.14 | 0.12 | 0.808 | O 82% |
| 60 | 10.20 to 10.53 | 1.29 | 0.12 | 0.800 | O 83% |
| 61 | 10.47 to 11.06 | 0.72 | 0.10 | 0.787 | O 81% |
| 62 | 10.72 to 11.26 | 0.70 | 0.09 | 0.781 | O 82% |
| 63 | 11.02 to 11.62 | 0.57 | 0.15 | 0.768 | O 83% |
| 64 | 11.34 to 11.91 | 0.56 | 0.13 | 0.758 | O 82% |
| 65 | 11.88 to 12.28 | 0.69 | 0.11 | 0.739 | O 80% |
| 66 | 12.37 to 12.75 | 0.61 | 0.07 | 0.722 | O 81% |
| 67 | 12.67 to 13.05 | 0.73 | 0.13 | 0.710 | O 79% |
| 68 | 12.95 to 13.37 | 0.45 | 0.10 | 0.699 | O 78% |
| 69 | 13.41 to 14.03 | 0.33 | 0.04 | 0.683 | O 78% |
| 70 | 13.91 to 14.40 | 0.28 | 0.08 | 0.665 | O 77% |
| 71 | 14.36 to 14.64 | 0.08 | 0.11 | 0.651 | O 78% |
| 72 | 14.89 to 15.38 | −0.26 | 0.10 | 0.629 | O 77% |
| 73 | 16.76 to 16.91 | 0.07 | 0.04 | 0.565 | O 91% |
| 74 | 16.81 to 16.95 | 0.11 | 0.04 | 0.563 | O 91% |
| 75 | 17.06 to 17.12 | 0.10 | 0.01 | 0.555 | O 92% |
| 76 | 17.21 to 17.31 | 0.01 | 0.05 | 0.550 | O 90% |
| 77 | 17.29 to 17.39 | 0.03 | 0.06 | 0.546 | O 90% |
| 78 | 17.52 to 17.65 | 0.13 | 0.01 | 0.537 | O 90% |
| 79 | 17.65 to 17.77 | 0.08 | 0.01 | 0.533 | O 90% |
| 80 | 17.74 to 17.87 | 0.12 | 0.01 | 0.530 | O 89% |
| 81 | 19.59 to 19.83 | 0.30 | 0.03 | 0.464 | O 90% |
| 82 | 19.76 to 20.00 | 0.24 | 0.04 | 0.458 | O 86% |
| 83 | 19.98 to 20.19 | 0.14 | 0.04 | 0.451 | O 81% |
| 84 | 20.10 to 20.33 | 0.20 | 0.04 | 0.446 | O 79% |
| 85 | 20.34 to 20.56 | 0.20 | 0.03 | 0.439 | O 77% |
| 86 | 20.50 to 20.79 | 0.26 | 0.04 | 0.432 | O 74% |
| 87 | 20.78 to 20.95 | 0.32 | 0.04 | 0.425 | O 74% |
| 88 | 21.03 to 21.16 | 0.11 | 0.04 | 0.418 | B 59% |
| 89 | 21.18 to 21.28 | 0.05 | 0.03 | 0.414 | B 56% |
| 90 | 21.26 to 21.53 | 0.08 | 0.04 | 0.408 | B 56% |
| 91 | 21.43 to 21.71 | 0.14 | 0.03 | 0.402 | O 54% |
| 92 | 21.65 to 21.79 | 0.12 | 0.02 | 0.398 | O 50% |
| 93 | 21.81 to 22.04 | 0.08 | 0.03 | 0.392 | B 65% |
| 94 | 21.99 to 22.18 | 0.01 | 0.02 | 0.387 | B 68% |
| 95 | 22.11 to 22.41 | 0.08 | 0.02 | 0.382 | B 59% |
| 96 | 22.41 to 22.90 | 0.09 | 0.02 | 0.373 | B 67% |
| 97 | 27.92 to 27.96 | 0.26 | 0.00 | 0.234 | O 99% |
| 98 | 28.25 to 28.31 | 0.38 | 0.00 | 0.227 | O 96% |
| 99 | 28.36 to 28.40 | 0.32 | 0.00 | 0.225 | O 97% |
| 100 | 28.43 to 28.52 | 0.33 | 0.01 | 0.223 | O 97% |
| 101 | 28.56 to 28.63 | 0.32 | 0.01 | 0.221 | O 98% |
| 102 | 28.62 to 28.72 | 0.32 | 0.02 | 0.219 | O 98% |
| 103 | 28.74 to 28.81 | 0.05 | 0.03 | 0.217 | O 99% |
| 104 | 29.23 to 29.29 | 0.18 | 0.00 | 0.207 | O 97% |
| 105 | 34.41 to 34.84 | 0.57 | 0.01 | 0.121 | B 74% |
| 106 | 34.77 to 35.18 | 0.53 | 0.02 | 0.118 | B 74% |
| 107 | 35.60 to 35.94 | 0.40 | 0.02 | 0.108 | B 73% |
| 108 | 35.78 to 36.24 | 0.37 | 0.04 | 0.106 | B 73% |
| 109 | 36.22 to 36.64 | 0.38 | 0.05 | 0.100 | B 72% |
| 110 | 36.64 to 37.01 | 0.39 | 0.04 | 0.097 | B 72% |
| 111 | 36.86 to 37.61 | 0.33 | 0.06 | 0.092 | B 71% |
| 112 | 37.75 to 38.31 | 0.31 | 0.05 | 0.086 | B 71% |
| 113 | 38.82 to 39.31 | 0.28 | 0.03 | 0.076 | B 73% |
| 114 | 39.24 to 39.67 | 0.27 | 0.03 | 0.073 | B 73% |
| 115 | 39.69 to 40.34 | 0.20 | 0.05 | 0.068 | B 74% |
| 116 | 40.12 to 40.93 | 0.19 | 0.06 | 0.065 | B 73% |
| 117 | 41.20 to 41.81 | 0.15 | 0.04 | 0.058 | B 73% |
| 118 | 41.57 to 42.15 | 0.21 | 0.03 | 0.056 | B 73% |
| 119 | 41.79 to 42.91 | 0.18 | 0.03 | 0.053 | B 72% |
| 120 | 42.96 to 43.73 | 0.09 | 0.01 | 0.048 | B 72% |

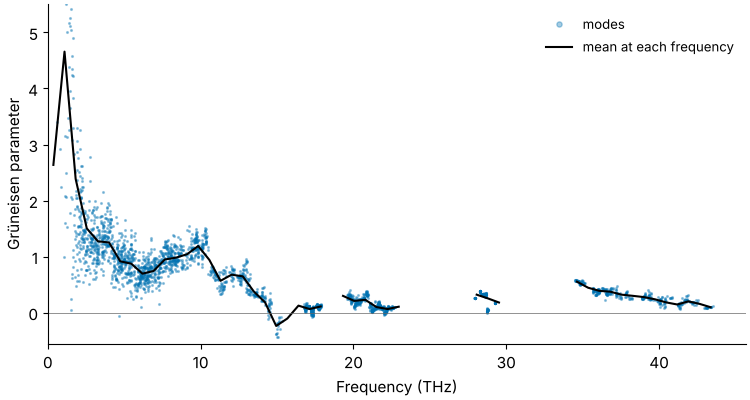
The volume Grüneisen parameters of 2,500 modes of S56 picked at random from the mesh, of which 20 lie outside the plot. A positive one softens as the crystal swells. Modes with a negative one hold 1.8% of the heat capacity at 300 K.

#### Expansion to first order

Warming at a fixed cell builds up a thermal pressure, positive in compression, whose slope with temperature is Σ c·γᵢ/V over the modes, where c is a mode's heat capacity. Letting the cell yield turns that into α = S·Σ c·γ/V. At 300 K, Cv = 1.9603 k per atom and V = 11.765 Å³ per atom, so Cv/V = 2.3004 MPa/K.

| Direction | γ, weighted by heat capacity | Thermal pressure's slope (MPa/K) | α (10⁻⁶/K) |
| --- | --- | --- | --- |
| xx | 0.911 | 2.096 | 10.29 |
| yy | 1.101 | 2.533 | 11.94 |
| zz | 0.830 | 1.909 | 6.70 |
| yz | −0.111 | −0.255 | −1.60 |
| xz | 0.054 | 0.123 | −2.18 |
| xy | 0.082 | 0.188 | 9.44 |

The first three add up to a volume coefficient of 28.9×10⁻⁶/K, and the shears are engineering strains. The tensor's principal values are 6.1, 6.7, 16.1×10⁻⁶/K. Zero-point motion alone swells the static cell by 0.62% in volume. The heat capacity at constant pressure adds T·V·α·C·α, which is 0.0170 k per atom at 300 K.

| T (K) | γ = αBV/Cv | α along a (10⁻⁶/K) | along b | along c | α volume | Volume over the static one (%) | Cp (J/(K mol of atoms)) |
| --- | --- | --- | --- | --- | --- | --- | --- |
| 30 | 2.358 | 2.16 | 3.10 | 0.82 | 5.57 | 0.624 | 1.258 |
| 40 | 1.998 | 3.07 | 4.56 | 1.50 | 8.22 | 0.631 | 2.192 |
| 50 | 1.776 | 3.87 | 5.87 | 2.17 | 10.60 | 0.640 | 3.180 |
| 75 | 1.485 | 5.53 | 8.50 | 3.66 | 15.47 | 0.673 | 5.555 |
| 100 | 1.345 | 6.84 | 10.35 | 4.81 | 19.10 | 0.716 | 7.580 |
| 125 | 1.254 | 7.84 | 11.63 | 5.66 | 21.75 | 0.768 | 9.262 |
| 150 | 1.185 | 8.58 | 12.52 | 6.28 | 23.70 | 0.825 | 10.689 |
| 200 | 1.079 | 9.50 | 13.59 | 7.09 | 26.26 | 0.950 | 13.029 |
| 250 | 1.002 | 10.02 | 14.18 | 7.58 | 27.85 | 1.086 | 14.902 |
| 300 | 0.945 | 10.32 | 14.54 | 7.91 | 28.93 | 1.228 | 16.440 |
| 350 | 0.902 | 10.51 | 14.79 | 8.14 | 29.73 | 1.374 | 17.719 |
| 400 | 0.869 | 10.64 | 14.97 | 8.32 | 30.34 | 1.525 | 18.787 |
| 450 | 0.844 | 10.73 | 15.10 | 8.46 | 30.83 | 1.678 | 19.681 |
| 500 | 0.824 | 10.79 | 15.20 | 8.57 | 31.23 | 1.833 | 20.433 |
| 600 | 0.796 | 10.87 | 15.35 | 8.73 | 31.81 | 2.148 | 21.605 |
| 700 | 0.777 | 10.92 | 15.45 | 8.84 | 32.22 | 2.469 | 22.459 |
| 800 | 0.765 | 10.95 | 15.51 | 8.92 | 32.51 | 2.792 | 23.096 |
| 900 | 0.755 | 10.97 | 15.56 | 8.97 | 32.72 | 3.118 | 23.586 |
| 1000 | 0.749 | 10.98 | 15.60 | 9.01 | 32.88 | 3.446 | 23.973 |

Under 30 K the mesh is too coarse for the few modes that count.

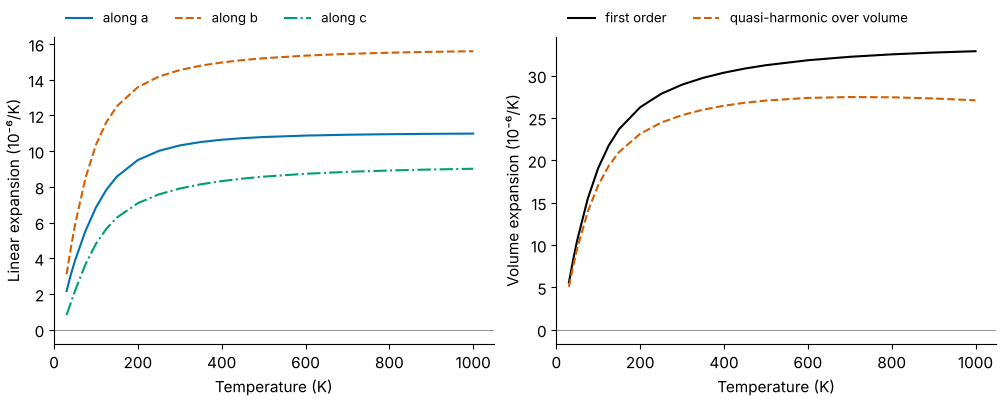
The coefficients of thermal expansion of S56, along the conventional cell's axes to first order (left) and of its volume (right). The quasi-harmonic curve ends where its least free energy leaves the volumes in the fit, or at 1,000 K.

#### The quasi-harmonic approximation over volume

At each of these volumes the cell's shape and the atoms were relaxed in the static potential, and the phonons were calculated again. Energies are in meV per atom, the static one being measured from the static minimum.

| Change (%) | Volume (Å³/atom) | Static energy | Static pressure (GPa) | Lowest mode (THz) | Mean (THz) | Phonons' free energy at 0 K | 300 K | 600 K | 900 K | In the fit |
| --- | --- | --- | --- | --- | --- | --- | --- | --- | --- | --- |
| −3.5 | 11.354 | 3.76 | 3.068 | 0.41i | 15.256 | 94.64 | 68.65 | −8.17 | −118.60 | yes |
| −2.0 | 11.530 | 1.18 | 1.652 | 0.40i | 15.165 | 94.08 | 67.71 | −9.74 | −120.86 | yes |
| −1.0 | 11.648 | 0.28 | 0.788 | 0.40i | 15.103 | 93.69 | 66.99 | −10.97 | −122.64 | yes |
| 0.0 | 11.765 | 0.00 | 0.000 | 0.39i | 15.047 | 93.34 | 66.33 | −12.12 | −124.30 | yes |
| 1.0 | 11.883 | 0.27 | −0.708 | 0.39i | 14.996 | 93.03 | 65.68 | −13.27 | −125.98 | yes |
| 2.0 | 12.001 | 1.01 | −1.297 | 0.38i | 14.966 | 92.84 | 65.30 | −13.91 | −126.91 | yes |
| 3.5 | 12.177 | 2.79 | −1.885 | 0.38i | 14.926 | 92.60 | 64.62 | −15.18 | −128.77 | yes |
| 5.0 | 12.354 | 4.88 | −2.042 | 0.42i | 14.913 | 92.51 | 64.19 | −16.05 | −130.08 | no |
| 7.0 | 12.589 | 8.46 | −2.828 | 0.41i | 14.862 | 92.20 | 63.62 | −17.05 | −131.52 | no |
| 9.5 | 12.883 | 14.48 | −3.701 | 0.39i | 14.805 | 91.84 | 62.91 | −18.28 | −133.31 | no |

Modes that are imaginary or under 0.1 THz are left out of the sums, and take their entropy with them. So the fit uses the longest run of volumes round the static one in which a real lowest mode keeps a third of its frequency, the share that is left out changes by under 0.05%, the cell relaxed, and the results lie on smooth curves.

The static energy is fitted by a third-order Birch–Murnaghan curve, which gives the calculated pressures within 0.11 GPa, and the phonons' free energy by a parabola, which misses it at 300 K by at most 0.109 meV per atom. Their sum F is least at the equilibrium volume. There B = V·∂²F/∂V², α = (∂s/∂V)/B with s the entropy, and Cp = Cv + T·V·B·α².

| T (K) | Volume (Å³/atom) | B (GPa) | α volume (10⁻⁶/K) | The same to first order | Cp (J/(K mol of atoms)) |
| --- | --- | --- | --- | --- | --- |
| 0 | 11.8277 | 73.4 | 0.0 | 0.0 | 0.000 |
| 50 | 11.8302 | 73.1 | 9.6 | 10.6 | 3.204 |
| 75 | 11.8337 | 72.8 | 13.9 | 15.5 | 5.580 |
| 100 | 11.8382 | 72.4 | 17.1 | 19.1 | 7.603 |
| 125 | 11.8436 | 72.0 | 19.3 | 21.8 | 9.281 |
| 150 | 11.8498 | 71.7 | 21.0 | 23.7 | 10.702 |
| 200 | 11.8627 | 71.0 | 23.1 | 26.3 | 13.030 |
| 250 | 11.8770 | 70.3 | 24.4 | 27.8 | 14.891 |
| 300 | 11.8918 | 69.7 | 25.3 | 28.9 | 16.419 |
| 350 | 11.9070 | 69.1 | 26.0 | 29.7 | 17.686 |
| 400 | 11.9227 | 68.5 | 26.4 | 30.3 | 18.741 |
| 450 | 11.9385 | 68.0 | 26.8 | 30.8 | 19.623 |
| 500 | 11.9546 | 67.5 | 27.1 | 31.2 | 20.361 |
| 600 | 11.9873 | 66.5 | 27.4 | 31.8 | 21.503 |
| 700 | 12.0201 | 65.7 | 27.5 | 32.2 | 22.324 |
| 800 | 12.0532 | 64.9 | 27.4 | 32.5 | 22.926 |
| 900 | 12.0863 | 64.2 | 27.3 | 32.7 | 23.378 |
| 1000 | 12.1191 | 63.6 | 27.1 | 32.9 | 23.725 |

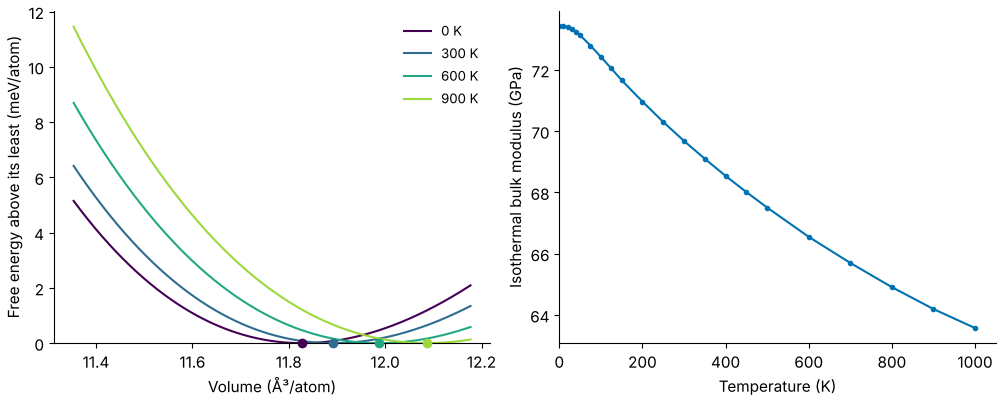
The fitted quasi-harmonic free energy of S56 against volume, each curve measured from its own lowest value, with a dot on each minimum that lies inside the range (left). The bulk modulus is the curvature at the minimum (right).

#### Error bars

The first-order calculation was repeated with a supercell of 1480 atoms, a mesh of 6×4×6 and strains of ±1.0%. Its lowest mode is 0.39 THz. At 300 K the two runs give the following.

| Run | α along a (10⁻⁶/K) | along b | along c | α volume | γ = αBV/Cv | Static B (GPa) | Cp (J/(K mol of atoms)) | Entropy (J/(K mol of atoms)) |
| --- | --- | --- | --- | --- | --- | --- | --- | --- |
| Main | 10.32 | 14.54 | 7.91 | 28.93 | 0.94 | 75.11 | 16.44 | 18.20 |
| Repeated | 11.87 | 12.38 | 6.05 | 26.46 | 0.86 | 75.01 | 16.42 | 18.21 |

The fit over volume was repeated without an outer volume.

| Fit | B (GPa) | α volume (10⁻⁶/K) |
| --- | --- | --- |
| All volumes | 69.68 | 25.33 |
| Without the smallest | 73.35 | 24.20 |
| Without the largest | 72.23 | 25.02 |

| Value | Source | Arithmetic | Change |
| --- | --- | --- | --- |
| Volume expansion, first order (10⁻⁶/K) | supercell, mesh and strain | 26.46 − 28.93 | −2.47 |
| Volume expansion, first order (10⁻⁶/K) | the two theories | 25.33 − 28.93 | −3.60 |
| Volume expansion, quasi-harmonic over volume (10⁻⁶/K) | the two theories | 28.93 − 25.33 | 3.60 |
| Volume expansion, quasi-harmonic over volume (10⁻⁶/K) | the fit's range | 24.20 − 25.33 | −1.13 |
| Grüneisen parameter, αBV/Cv | supercell, mesh and strain | 0.86 − 0.94 | −0.08 |
| Grüneisen parameter, αBV/Cv | the two theories | −3.60 × 0.0327, which is BV/Cv in 10⁶ K | −0.12 |
| Cp (J/(K mol of atoms)) | supercell, mesh and strain | 16.42 − 16.44 | −0.02 |
| Cp (J/(K mol of atoms)) | the expansion's bar | 2 × 4.37/28.93 × 0.14, which is Cp − Cv | 0.04 |
| Vibrational entropy (J/(K mol of atoms)) | supercell, mesh and strain | 18.21 − 18.20 | 0.01 |
| Static bulk modulus (GPa) | supercell, mesh and strain | 75.01 − 75.11 | −0.10 |
| Bulk modulus, quasi-harmonic over volume (GPa) | the fit's range | 73.35 − 69.68 | 3.67 |

A value's bar is the root of the sum of the squares of its changes, and at least one in the last place that is printed.

### The polymorph's values

| At 300 K | Value | Error bar | The bar covers |
| --- | --- | --- | --- |
| Volume expansion, first order (10⁻⁶/K) | 28.9 | ±4.4 | supercell, mesh and strain; the two theories |
| Volume expansion, quasi-harmonic over volume (10⁻⁶/K) | 25.3 | ±3.8 | the two theories; the fit's range |
| Grüneisen parameter, αBV/Cv | 0.94 | ±0.14 | supercell, mesh and strain; the two theories |
| Cp (J/(K mol of atoms)) | 16.44 | ±0.04 | supercell, mesh and strain; the expansion's bar |
| Vibrational entropy (J/(K mol of atoms)) | 18.20 | ±0.01 | supercell, mesh and strain |
| Static bulk modulus (GPa) | 75.1 | ±0.1 | supercell, mesh and strain |
| Bulk modulus, quasi-harmonic over volume (GPa) | 69.7 | ±3.7 | the fit's range |
| Cp (J/(g K)) | 0.410 | ±0.001 | supercell, mesh and strain; the expansion's bar |
| Debye temperature of the hot limit, from the mean square frequency (K) | 1188 | not calculated | nothing |

The linear expansion of S56 at 300 K, to first order and in 10⁻⁶/K, is:

| Run | Along a | Along b | Along c | Least principal value | Middle | Greatest |
| --- | --- | --- | --- | --- | --- | --- |
| Main | 10.3 | 14.5 | 7.9 | 6.1 | 6.7 | 16.1 |
| Repeated with other settings | 11.9 | 12.4 | 6.0 | 4.3 | 5.8 | 16.4 |

As a test, six supercells were drawn from the harmonic phonons' own distribution of displacements, with zero-point motion. This is the rms force that the harmonic constants miss in them, as a share of the whole, at the first of 100, 300 and 600 K where it passes 40%. The test's supercell is smaller than the phonons', and has harmonic constants of its own. A large share need not shift an element's mean frequency much.

| T (K) | All atoms of S56 | B | O | Sb | Lu |
| --- | --- | --- | --- | --- | --- |
| 600 | 32% | 25% | 34% | 44% | 33% |

No bar covers anharmonicity beyond the quasi-harmonic level or the functional's error. With the force constants interpolated between the supercell's own wave vectors, S56 has imaginary modes down to 0.42i THz, which are left out of any sum that meets them. At q = (−1/30, 1/10, −1/15) in the conventional cell's reciprocal axes, interpolation gives 0.42i THz, and a supercell that holds that wave vector gives 0.51 THz. So that mode is an artefact of the interpolation. False softness tends to overstate the atoms' thermal motion, and makes other values that hang on the lowest modes less sure. For Sb in S56 44% of the rms force isn't harmonic at 600 K, so that element's motion is rough from there. No separate long-range electric term is added to the phonons, so the splitting of longitudinal from transverse optical modes is missing at Γ and rough near it. Values above room temperature assume that the phase survives.

The route over volume fits a parabola to the phonons' free energy and entropy. On the same volumes, other polynomials give:

| T (K) | Fit | Volume expansion (10⁻⁶/K) | Bulk modulus (GPa) |
| --- | --- | --- | --- |
| 300 | Parabola, as above | 25.3 | 69.7 |
| 300 | Cubic | 25.0 | 73.6 |
| 300 | Quartic | 20.3 | 79.2 |

So these quasi-harmonic values hang on the fit's order, which no bar covers. The higher orders also follow the noise more, so they don't replace the parabola's.

## Inelastic neutron scattering of polymorph S56

The phonons here are calculated in the learned interatomic potential that was used for the structure search.

A neutron that creates a phonon loses that phonon's energy, so the scattering at each momentum transfer Q maps the spectrum. For one mode of angular frequency ω and eigenvector e, the strength is |Σ b·exp(−Q·U·Q/2)·(Q·e)/√m|²·(n + 1)·ħ/(2ω). Σ runs over the primitive cell's N atoms, b is the natural element's coherent scattering length in pymatgen's table, U the atom's mean square displacement, m its mass and n the mode's occupation. The dynamical matrix is taken at Q with the atoms' positions in its phases, so e already holds the phase factor through which the atoms interfere. S(Q, E) is the sum of the strengths in an energy bin, averaged over the directions of Q, and divided by N and by the bin's width. Modes under 0.1 THz are left out.

### Polymorph S56

The phonons are the learned potential's, from a supercell of 3480 atoms. In each of 40 shells of Q, 0.25 1/Å thick, 100 vectors were drawn at random. The table gives S(Q, E) in thousandths of fm² per meV and atom, averaged over ranges of Q in 1/Å. Empty rows are skipped. Below the optical modes the scattering comes from few of the vectors, and is the least sure. Warming fills the low modes, but its thermal factor also weakens every one-phonon line, so the warm spectrum can lie under the cold one at high energies.

| Energy (meV) | 20 K, Q 0 to 2 | 20 K, Q 2 to 4 | 20 K, Q 4 to 6 | 20 K, Q 6 to 8 | 20 K, Q 8 to 10 | 300 K, Q 2 to 10 |
| --- | --- | --- | --- | --- | --- | --- |
| 0.0 to 2.6 | 0.1 | 3.0 | 8.6 | 8.0 | 26.8 | 82.1 |
| 2.6 to 5.2 | 0.5 | 6.2 | 19.3 | 38.3 | 49.4 | 125.9 |
| 5.2 to 7.8 | 3.0 | 18.7 | 56.4 | 100.6 | 147.0 | 246.4 |
| 7.8 to 10.5 | 2.5 | 19.5 | 56.8 | 103.9 | 148.6 | 194.7 |
| 10.5 to 13.1 | 2.1 | 17.9 | 47.8 | 86.3 | 130.7 | 136.4 |
| 13.1 to 15.7 | 2.0 | 16.2 | 44.5 | 79.2 | 112.7 | 102.3 |
| 15.7 to 18.3 | 2.3 | 15.5 | 42.4 | 71.4 | 106.9 | 83.0 |
| 18.3 to 20.9 | 2.7 | 18.5 | 51.9 | 89.1 | 126.8 | 90.7 |
| 20.9 to 23.5 | 2.8 | 19.6 | 52.5 | 89.0 | 135.6 | 86.9 |
| 23.5 to 26.1 | 2.9 | 20.3 | 56.0 | 91.9 | 135.0 | 83.6 |
| 26.1 to 28.7 | 3.0 | 17.3 | 48.3 | 80.9 | 120.5 | 69.4 |
| 28.7 to 31.4 | 2.9 | 15.7 | 43.5 | 76.7 | 109.2 | 61.2 |
| 31.4 to 34.0 | 3.0 | 15.4 | 45.5 | 76.6 | 113.8 | 61.3 |
| 34.0 to 36.6 | 1.9 | 9.6 | 28.2 | 45.2 | 71.2 | 36.0 |
| 36.6 to 39.2 | 1.2 | 5.5 | 16.5 | 28.0 | 42.9 | 21.3 |
| 39.2 to 41.8 | 1.8 | 8.1 | 24.4 | 38.9 | 61.9 | 30.8 |
| 41.8 to 44.4 | 1.2 | 5.8 | 17.1 | 27.7 | 43.5 | 21.1 |
| 44.4 to 47.0 | 1.0 | 4.9 | 16.0 | 25.7 | 38.7 | 18.9 |
| 47.0 to 49.6 | 0.6 | 3.0 | 9.4 | 15.3 | 23.3 | 11.1 |
| 49.6 to 52.3 | 0.6 | 3.5 | 11.1 | 16.6 | 28.3 | 13.0 |
| 52.3 to 54.9 | 0.7 | 3.8 | 12.5 | 19.0 | 31.3 | 14.4 |
| 54.9 to 57.5 | 0.4 | 2.3 | 7.3 | 11.5 | 17.7 | 8.2 |
| 57.5 to 60.1 | 0.6 | 3.0 | 10.0 | 15.0 | 24.6 | 10.9 |
| 60.1 to 62.7 | 0.4 | 2.0 | 5.9 | 9.5 | 15.0 | 6.5 |
| 62.7 to 65.3 | 0.1 | 0.3 | 1.1 | 1.6 | 2.9 | 1.2 |
| 67.9 to 70.6 | 0.4 | 2.6 | 10.8 | 16.3 | 25.2 | 10.3 |
| 70.6 to 73.2 | 1.0 | 4.9 | 21.4 | 32.6 | 51.3 | 21.0 |
| 73.2 to 75.8 | 0.5 | 2.0 | 9.3 | 14.7 | 23.6 | 9.7 |
| 78.4 to 81.0 | 0.0 | 0.0 | 0.0 | 0.0 | 0.1 | 0.0 |
| 81.0 to 83.6 | 0.7 | 4.0 | 16.0 | 24.6 | 37.5 | 15.8 |
| 83.6 to 86.2 | 0.5 | 3.1 | 12.3 | 19.8 | 31.0 | 12.7 |
| 86.2 to 88.8 | 0.4 | 4.9 | 15.9 | 25.8 | 39.4 | 16.8 |
| 88.8 to 91.5 | 0.4 | 5.2 | 16.4 | 27.1 | 42.3 | 17.6 |
| 91.5 to 94.1 | 0.2 | 3.1 | 10.1 | 16.1 | 23.9 | 10.6 |
| 94.1 to 96.7 | 0.0 | 0.1 | 0.2 | 0.7 | 0.7 | 0.3 |
| 115.0 to 117.6 | 0.9 | 2.7 | 8.7 | 16.7 | 23.0 | 9.8 |
| 117.6 to 120.2 | 1.2 | 3.4 | 11.0 | 21.1 | 29.0 | 12.0 |
| 120.2 to 122.8 | 0.3 | 0.8 | 2.9 | 5.0 | 6.6 | 2.7 |
| 141.1 to 143.7 | 0.1 | 1.4 | 1.8 | 4.5 | 6.6 | 2.8 |
| 143.7 to 146.3 | 0.2 | 1.9 | 2.0 | 5.9 | 7.9 | 3.5 |
| 146.3 to 148.9 | 0.2 | 2.7 | 3.1 | 8.6 | 12.7 | 5.4 |
| 148.9 to 151.6 | 0.2 | 2.0 | 2.4 | 6.8 | 8.3 | 3.9 |
| 151.6 to 154.2 | 0.2 | 2.3 | 2.9 | 7.8 | 10.0 | 4.5 |
| 154.2 to 156.8 | 0.1 | 1.7 | 1.9 | 5.2 | 7.2 | 3.1 |
| 156.8 to 159.4 | 0.1 | 0.7 | 0.7 | 1.9 | 2.8 | 1.2 |
| 159.4 to 162.0 | 0.1 | 1.4 | 1.6 | 4.5 | 5.9 | 2.7 |
| 162.0 to 164.6 | 0.1 | 1.7 | 2.0 | 5.4 | 7.4 | 3.3 |
| 164.6 to 167.2 | 0.2 | 2.3 | 2.8 | 6.9 | 9.9 | 4.3 |
| 167.2 to 169.9 | 0.0 | 0.5 | 0.6 | 1.7 | 2.0 | 1.0 |
| 169.9 to 172.5 | 0.1 | 1.5 | 2.0 | 5.5 | 7.5 | 3.3 |
| 172.5 to 175.1 | 0.1 | 2.2 | 2.3 | 6.0 | 9.2 | 3.8 |
| 175.1 to 177.7 | 0.0 | 0.6 | 0.6 | 1.8 | 2.3 | 1.0 |
| 177.7 to 180.3 | 0.1 | 1.3 | 1.6 | 3.8 | 6.4 | 2.6 |
| 180.3 to 182.9 | 0.0 | 0.0 | 0.0 | 0.2 | 0.1 | 0.1 |

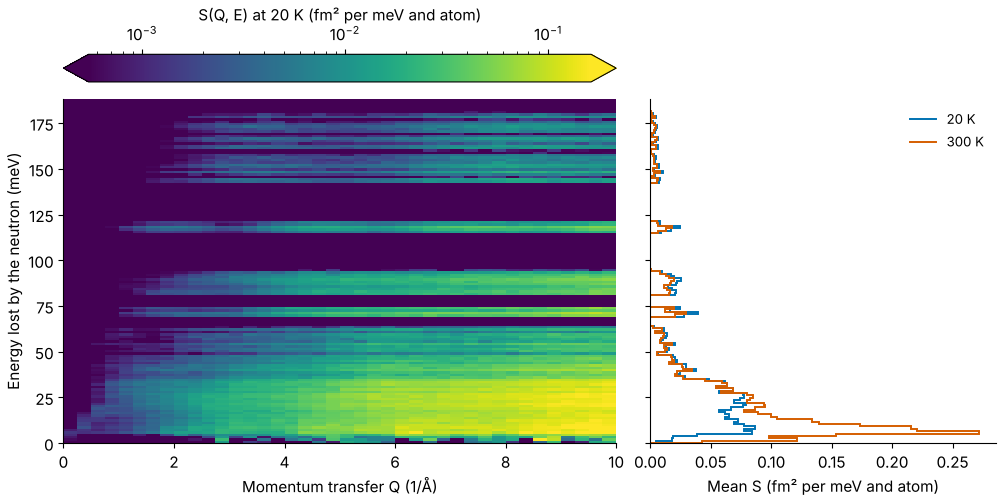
The coherent one-phonon scattering by a powder of S56 at 20 K (left, on a logarithmic scale), and its mean over Q from 2 to 10 1/Å at two temperatures (right). The speckle comes from sampling 100 vectors in each shell of Q.

These are the peaks of the mean spectrum at 20 K. A peak is a bin, 1.31 meV wide, that stands over three combined standard errors above the dip between it and any higher one. The search starts after the first bin that lies wholly above 0.1 THz, and at most the ten highest are listed.

| Energy (meV) | THz | S (fm² per meV and atom) | Standard error of S over ten batches of directions |
| --- | --- | --- | --- |
| 8.5 | 2.05 | 0.0869 | ±0.0007 |
| 21.6 | 5.21 | 0.0792 | ±0.0016 |
| 25.5 | 6.16 | 0.0779 | ±0.0012 |
| 29.4 | 7.11 | 0.0682 | ±0.0011 |
| 32.0 | 7.74 | 0.0638 | ±0.0011 |
| 39.8 | 9.64 | 0.0376 | ±0.0007 |
| 71.2 | 17.22 | 0.0390 | ±0.0007 |
| 73.8 | 17.85 | 0.0248 | ±0.0006 |
| 89.5 | 21.64 | 0.0256 | ±0.0004 |
| 118.2 | 28.59 | 0.0242 | ±0.0004 |

### Limits

As a test, six supercells were drawn from the harmonic phonons' own distribution of displacements, with zero-point motion. This is the rms force that the harmonic constants miss in them, as a share of the whole, at the first of 100, 300 and 600 K where it passes 40%. The test's supercell is smaller than the phonons', and has harmonic constants of its own. A large share need not shift an element's mean frequency much.

| T (K) | All atoms of S56 | B | O | Sb | Lu |
| --- | --- | --- | --- | --- | --- |
| 600 | 32% | 25% | 34% | 44% | 33% |

The bars cover the sampling alone. Incoherent scattering, absorption, scattering by several phonons and the modes' widths are left out, as is which Q and E an instrument can reach. With the force constants interpolated between the supercell's own wave vectors, S56 has imaginary modes down to 0.42i THz, which are left out of any sum that meets them. At q = (−1/30, 1/10, −1/15) in the conventional cell's reciprocal axes, interpolation gives 0.42i THz, and a supercell that holds that wave vector gives 0.51 THz. So that mode is an artefact of the interpolation. False softness tends to overstate the atoms' thermal motion, and makes other values that hang on the lowest modes less sure. For Sb in S56 44% of the rms force isn't harmonic at 600 K, so that element's motion is rough from there. No separate long-range electric term is added to the phonons, so the splitting of longitudinal from transverse optical modes is missing at Γ and rough near it. Neutrons are strongly absorbed by natural B, and that absorption is left out.

## Powder patterns and thermal motion of polymorph S56

DFT here is VASP in r²SCAN+rVV10.

The phonons here are calculated in the learned interatomic potential that was used for the structure search.

A powder pattern is how a laboratory would recognise the phase. The lines' places follow from the cell by Bragg's law, λ = 2d sin θ, and their strengths from the structure factor F = Σ f·exp(−2π² g·U·g)·exp(2πi g·r), summed over the atoms. Here g is the reciprocal vector of length 1/d, r an atom's place, U its tensor of mean square displacements, and f its scattering strength. For X-rays f starts at the atomic number and falls with sin θ/λ, and for neutrons it's a fixed length, which doesn't grow with the atomic number. Both come from standard tables for neutral, natural atoms. The wavelength is set to λ = 1.5406 Å (copper Kα₁) throughout.

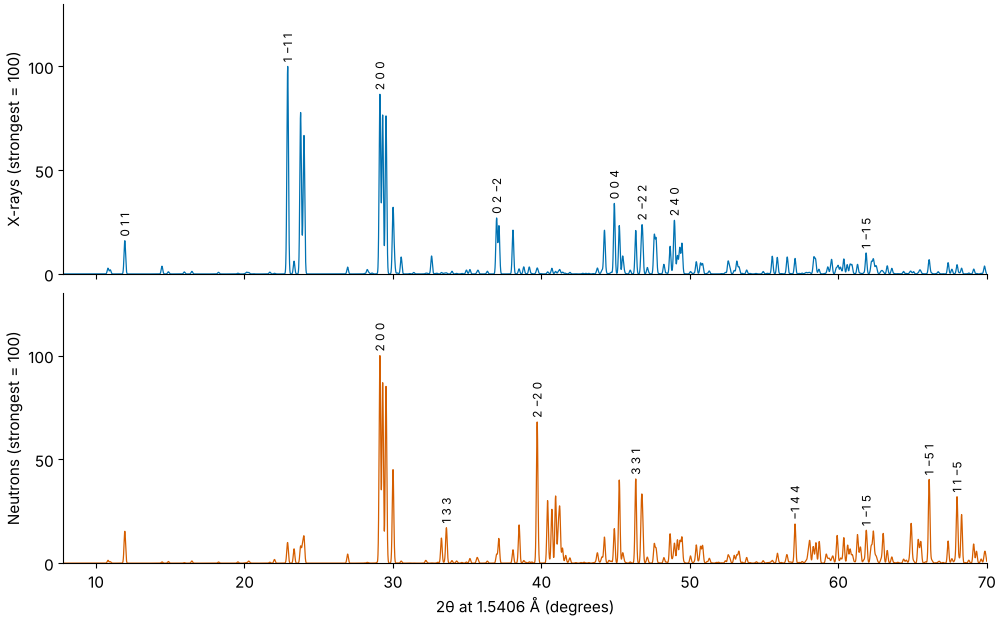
The calculated powder pattern of S56, for X-rays (top) and neutrons (bottom). Lines are given a full width of 0.12°, and some strong peaks are labelled, in the conventional cell of S56, by the reflection that adds the most at their top.

### Polymorph S56

DFT's static cell, in P1, has a = 6.598, b = 9.317 and c = 9.323 Å, with α = 62.5°, β = 70.1° and γ = 72.3°. The thermal strain comes from the learned potential's phonons in twelve strained cells. To first order it is the elastic compliance times Σ E·γ/V, where E is a mode's energy with its zero-point part, γ its Grüneisen tensor and V the volume. At 300 K that gives 0.35%, 0.52% and 0.33% along a, b and c. The cell then has a = 6.621, b = 9.365 and c = 9.354 Å, with α = 62.6°, β = 70.1° and γ = 72.3°, which is 1.2% larger in volume. The fractional coordinates are left as DFT's.

#### Thermal motion

An atom of mass m has U = Σ E·e·e*/(m·ω²), averaged over the mesh's wave vectors and summed over the branches, where E is a mode's energy with its zero-point part and e the atom's part of its eigenvector. These come from the learned potential's harmonic phonons, on a mesh of 10×6×6. A finite mesh misses a little of the longest waves' motion. At 300 K the distinct sites have the following, in Å², with B = 8π²U for the mean.

| Element and Wyckoff letter | x | y | z | Least U | Middle | Greatest | Mean U | B |
| --- | --- | --- | --- | --- | --- | --- | --- | --- |
| B a | 0.3593 | 0.6983 | 0.6132 | 0.0052 | 0.0066 | 0.0086 | 0.0068 | 0.54 |
| B a | 0.8710 | 0.9379 | 0.3607 | 0.0056 | 0.0062 | 0.0075 | 0.0064 | 0.51 |
| B a | 0.8769 | 0.7071 | 0.1356 | 0.0052 | 0.0061 | 0.0086 | 0.0066 | 0.52 |
| B a | 0.3789 | 0.9527 | 0.8686 | 0.0057 | 0.0065 | 0.0106 | 0.0076 | 0.60 |
| B a | 0.8683 | 0.2084 | 0.6269 | 0.0052 | 0.0070 | 0.0105 | 0.0076 | 0.60 |
| B a | 0.3853 | 0.4690 | 0.3808 | 0.0055 | 0.0062 | 0.0091 | 0.0069 | 0.55 |
| B a | 0.3793 | 0.1866 | 0.1268 | 0.0059 | 0.0074 | 0.0090 | 0.0074 | 0.59 |
| B a | 0.8669 | 0.4335 | 0.8622 | 0.0059 | 0.0064 | 0.0081 | 0.0068 | 0.54 |
| O a | 0.2556 | 0.0979 | 0.8748 | 0.0063 | 0.0114 | 0.0173 | 0.0117 | 0.92 |
| O a | 0.9096 | 0.8216 | 0.9764 | 0.0051 | 0.0090 | 0.0143 | 0.0095 | 0.75 |
| O a | 0.4275 | 0.3282 | 0.5207 | 0.0054 | 0.0080 | 0.0250 | 0.0128 | 1.01 |
| O a | 0.6820 | 0.1956 | 0.7571 | 0.0058 | 0.0065 | 0.0178 | 0.0101 | 0.79 |
| O a | 0.4486 | 0.9279 | 0.7218 | 0.0056 | 0.0070 | 0.0210 | 0.0112 | 0.88 |
| O a | 0.0384 | 0.0793 | 0.6780 | 0.0059 | 0.0072 | 0.0174 | 0.0102 | 0.80 |
| O a | 0.2531 | 0.6074 | 0.3945 | 0.0060 | 0.0076 | 0.0100 | 0.0079 | 0.62 |
| O a | 0.3608 | 0.8574 | 0.4896 | 0.0058 | 0.0066 | 0.0154 | 0.0092 | 0.73 |
| O a | 0.8724 | 0.2891 | 0.0075 | 0.0054 | 0.0065 | 0.0144 | 0.0088 | 0.69 |
| O a | 0.6912 | 0.7050 | 0.2580 | 0.0052 | 0.0065 | 0.0133 | 0.0083 | 0.66 |
| O a | 0.9857 | 0.9236 | 0.2143 | 0.0059 | 0.0074 | 0.0115 | 0.0083 | 0.65 |
| O a | 0.0537 | 0.5853 | 0.1895 | 0.0054 | 0.0068 | 0.0128 | 0.0083 | 0.66 |
| O a | 0.7791 | 0.5784 | 0.8877 | 0.0057 | 0.0077 | 0.0209 | 0.0115 | 0.90 |
| O a | 0.3793 | 0.3487 | 0.0342 | 0.0058 | 0.0151 | 0.0280 | 0.0163 | 1.29 |
| O a | 0.8617 | 0.7983 | 0.5071 | 0.0058 | 0.0065 | 0.0145 | 0.0089 | 0.71 |
| O a | 0.1716 | 0.6638 | 0.7354 | 0.0054 | 0.0095 | 0.0191 | 0.0113 | 0.89 |
| O a | 0.9419 | 0.4210 | 0.7153 | 0.0056 | 0.0111 | 0.0201 | 0.0122 | 0.97 |
| O a | 0.5325 | 0.5738 | 0.6110 | 0.0049 | 0.0079 | 0.0129 | 0.0086 | 0.68 |
| O a | 0.7676 | 0.0878 | 0.3733 | 0.0055 | 0.0073 | 0.0176 | 0.0101 | 0.80 |
| O a | 0.8948 | 0.3285 | 0.4753 | 0.0051 | 0.0087 | 0.0184 | 0.0107 | 0.85 |
| O a | 0.4276 | 0.8248 | 0.0092 | 0.0053 | 0.0108 | 0.0207 | 0.0123 | 0.97 |
| O a | 0.1846 | 0.1309 | 0.2328 | 0.0058 | 0.0115 | 0.0153 | 0.0109 | 0.86 |
| O a | 0.4758 | 0.4506 | 0.2318 | 0.0057 | 0.0073 | 0.0182 | 0.0104 | 0.82 |
| O a | 0.5520 | 0.0643 | 0.1164 | 0.0058 | 0.0073 | 0.0144 | 0.0092 | 0.73 |
| Sb a | 0.3757 | 0.3417 | 0.7419 | 0.0053 | 0.0055 | 0.0125 | 0.0078 | 0.61 |
| Sb a | 0.3442 | 0.0750 | 0.5156 | 0.0055 | 0.0060 | 0.0073 | 0.0063 | 0.50 |
| Sb a | 0.8885 | 0.2970 | 0.2250 | 0.0051 | 0.0068 | 0.0070 | 0.0063 | 0.50 |
| Sb a | 0.3568 | 0.5793 | 0.0249 | 0.0052 | 0.0055 | 0.0063 | 0.0057 | 0.45 |
| Sb a | 0.8696 | 0.7991 | 0.7436 | 0.0046 | 0.0063 | 0.0102 | 0.0070 | 0.56 |
| Lu a | 0.8945 | 0.0691 | 0.9600 | 0.0049 | 0.0052 | 0.0068 | 0.0057 | 0.45 |
| Lu a | 0.8878 | 0.5760 | 0.4605 | 0.0046 | 0.0050 | 0.0065 | 0.0054 | 0.42 |
| Lu a | 0.3545 | 0.8571 | 0.2405 | 0.0047 | 0.0054 | 0.0062 | 0.0054 | 0.43 |

| T (K) | Mean U of B | Mean U of O | Mean U of Sb | Mean U of Lu |
| --- | --- | --- | --- | --- |
| 0 | 0.0028 | 0.0036 | 0.0012 | 0.0010 |
| 100 | 0.0037 | 0.0049 | 0.0025 | 0.0020 |
| 200 | 0.0053 | 0.0075 | 0.0045 | 0.0037 |
| 300 | 0.0070 | 0.0104 | 0.0066 | 0.0055 |
| 400 | 0.0089 | 0.0134 | 0.0088 | 0.0073 |
| 600 | 0.0127 | 0.0196 | 0.0131 | 0.0109 |
| 900 | 0.0186 | 0.0291 | 0.0195 | 0.0163 |

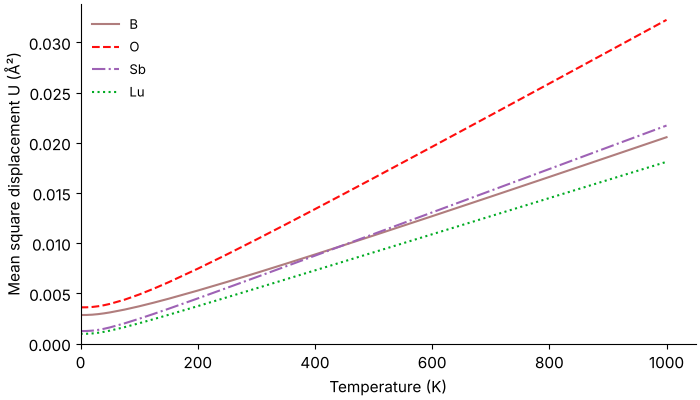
The harmonic mean square displacement along one direction in S56, averaged over directions and over each element's atoms. What remains at 0 K is zero-point motion.

#### The strongest X-ray line, worked through

For 1 −1 1, d = 3.8782 Å, so 2θ = 22.91° and sin θ/λ = 0.1289 per Å. Each element's sum is over its atoms in the calculated cell of 40, and holds their phases and thermal factors.

| Element | f (electrons) | Sum, real part | Imaginary part |
| --- | --- | --- | --- |
| B | 3.62 | −2.251 | 7.587 |
| O | 6.82 | 1.190 | 5.273 |
| Sb | 45.41 | 1.489 | −4.708 |
| Lu | 64.87 | 0.281 | −2.942 |

Adding f times each sum gives |F| = 351.8 electrons. The line's strength is |F|² times the number of equivalent reflections, 2, times the Lorentz and polarisation factor (1 + cos²2θ)/(sin²θ·cos θ) = 47.8. Neutrons have the same form without the factor 1 + cos²2θ.

#### Lines

From 2θ = 3.1° to 70°, 177 distinct reflections reach 1% of the strongest for X-rays or for neutrons. These are the 150 strongest. Reflections that overlap are listed apart.

| h k l | d (Å) | 2θ (°) | Equivalents | X-ray F (electrons) | X-ray strength (strongest = 100) | Neutron F (fm) | Neutron strength (strongest = 100) |
| --- | --- | --- | --- | --- | --- | --- | --- |
| 0 1 0 | 8.1821 | 10.80 | 2 | 28.5 | 3.1 | 5.2 | 1.4 |
| 0 0 1 | 8.0672 | 10.96 | 2 | 24.4 | 2.2 | 3.7 | 0.7 |
| 0 1 1 | 7.4074 | 11.94 | 2 | 75.9 | 17.7 | 19.1 | 15.4 |
| 1 0 0 | 6.1282 | 14.44 | 2 | 44.4 | 4.1 | 4.6 | 0.6 |
| 1 2 2 | 3.8842 | 22.88 | 2 | 128.4 | 13.4 | 17.9 | 3.8 |
| 1 −1 1 | 3.8782 | 22.91 | 2 | 351.8 | 100.0 | 24.0 | 6.8 |
| 1 0 2 | 3.8084 | 23.34 | 2 | 93.7 | 6.8 | 24.7 | 6.9 |
| 1 1 −1 | 3.7390 | 23.78 | 2 | 338.6 | 85.7 | 26.9 | 7.9 |
| 1 2 0 | 3.7196 | 23.90 | 2 | 106.4 | 8.4 | 26.8 | 7.8 |
| 0 2 2 | 3.7037 | 24.01 | 2 | 315.3 | 72.8 | 33.5 | 12.1 |
| 2 1 1 | 3.3060 | 26.95 | 2 | 79.7 | 3.7 | 22.5 | 4.4 |
| 1 −2 0 | 3.1548 | 28.27 | 2 | 63.8 | 2.1 | 6.6 | 0.3 |
| 2 0 0 | 3.0641 | 29.12 | 2 | 441.8 | 95.0 | 115.7 | 100.0 |
| 1 0 −2 | 3.0537 | 29.22 | 2 | 96.5 | 4.5 | 10.0 | 0.7 |
| 1 1 3 | 3.0449 | 29.31 | 2 | 416.6 | 83.4 | 108.7 | 87.1 |
| 1 3 1 | 3.0224 | 29.53 | 2 | 419.5 | 83.2 | 107.8 | 84.6 |
| 2 2 2 | 2.9759 | 30.00 | 2 | 271.6 | 33.7 | 80.1 | 45.2 |
| 0 3 1 | 2.9674 | 30.09 | 2 | 128.3 | 7.5 | 6.4 | 0.3 |
| 0 1 3 | 2.9236 | 30.55 | 2 | 143.4 | 9.0 | 12.2 | 1.0 |
| −1 2 2 | 2.7444 | 32.60 | 2 | 158.4 | 9.6 | 4.0 | 0.1 |
| 2 2 0 | 2.6913 | 33.26 | 2 | 39.8 | 0.6 | 45.4 | 12.0 |
| 1 3 3 | 2.6651 | 33.60 | 2 | 39.6 | 0.6 | 54.3 | 16.9 |
| 2 1 3 | 2.5652 | 34.95 | 2 | 79.5 | 2.1 | 10.1 | 0.5 |
| 2 1 −1 | 2.5487 | 35.18 | 2 | 85.3 | 2.4 | 20.7 | 2.2 |
| −2 1 1 | 2.5159 | 35.66 | 2 | 44.7 | 0.6 | 21.2 | 2.3 |
| 2 3 1 | 2.5107 | 35.73 | 2 | 75.2 | 1.8 | 15.3 | 1.2 |
| 0 2 −2 | 2.4288 | 36.98 | 2 | 319.6 | 29.6 | 29.5 | 4.2 |
| 2 3 3 | 2.4197 | 37.13 | 2 | 21.3 | 0.1 | 42.1 | 8.4 |
| −1 3 1 | 2.4188 | 37.14 | 2 | 297.2 | 25.4 | 27.4 | 3.6 |
| −1 1 3 | 2.3610 | 38.08 | 2 | 293.2 | 23.4 | 37.8 | 6.5 |
| 1 4 2 | 2.3369 | 38.49 | 2 | 77.2 | 1.6 | 51.3 | 11.7 |
| 1 2 4 | 2.3362 | 38.50 | 2 | 61.4 | 1.0 | 39.3 | 6.9 |
| 0 3 −1 | 2.3185 | 38.81 | 2 | 120.1 | 3.8 | 16.9 | 1.3 |
| 0 1 −3 | 2.2974 | 39.18 | 2 | 120.3 | 3.7 | 12.2 | 0.6 |
| 1 −1 3 | 2.2679 | 39.71 | 2 | 84.0 | 1.7 | 88.4 | 32.9 |
| 2 −2 0 | 2.2677 | 39.72 | 2 | 57.9 | 0.8 | 91.1 | 34.9 |
| 1 3 −1 | 2.2300 | 40.42 | 2 | 53.0 | 0.7 | 86.1 | 30.3 |
| 0 4 2 | 2.2149 | 40.70 | 2 | 113.3 | 3.0 | 80.5 | 26.1 |
| 2 0 −2 | 2.2018 | 40.96 | 2 | 73.7 | 1.3 | 90.3 | 32.5 |
| 3 1 1 | 2.1926 | 41.14 | 2 | 68.0 | 1.1 | 63.0 | 15.7 |
| 0 2 4 | 2.1875 | 41.24 | 2 | 98.3 | 2.2 | 79.6 | 24.9 |
| 2 2 4 | 2.1785 | 41.41 | 2 | 51.2 | 0.6 | 42.6 | 7.1 |
| 3 2 2 | 2.1677 | 41.63 | 2 | 17.3 | 0.1 | 29.0 | 3.3 |
| 2 4 2 | 2.1534 | 41.92 | 2 | 61.4 | 0.8 | 25.1 | 2.4 |
| 1 0 4 | 2.0664 | 43.77 | 2 | 122.8 | 3.0 | 36.4 | 4.7 |
| 1 4 0 | 2.0523 | 44.09 | 2 | 91.5 | 1.6 | 25.9 | 2.4 |
| 0 4 0 | 2.0455 | 44.24 | 2 | 340.5 | 22.6 | 59.9 | 12.5 |
| 0 0 4 | 2.0168 | 44.91 | 2 | 325.8 | 20.0 | 56.8 | 10.9 |
| −2 2 2 | 2.0166 | 44.91 | 2 | 306.6 | 17.7 | 41.3 | 5.8 |
| 3 1 3 | 2.0026 | 45.24 | 2 | 373.2 | 25.8 | 109.8 | 40.3 |
| 1 4 4 | 1.9931 | 45.47 | 2 | 223.1 | 9.1 | 37.9 | 4.8 |
| 2 −1 3 | 1.9895 | 45.56 | 2 | 101.6 | 1.9 | 19.2 | 1.2 |
| 3 2 0 | 1.9722 | 45.98 | 2 | 106.5 | 2.0 | 13.3 | 0.6 |
| 3 3 1 | 1.9572 | 46.35 | 2 | 363.7 | 23.2 | 112.8 | 40.8 |
| 2 4 4 | 1.9421 | 46.74 | 2 | 305.5 | 16.0 | 88.0 | 24.5 |
| 2 −2 2 | 1.9391 | 46.81 | 2 | 329.8 | 18.6 | 78.6 | 19.5 |
| 2 3 −1 | 1.9267 | 47.13 | 2 | 141.4 | 3.4 | 30.3 | 2.9 |
| 3 −1 1 | 1.9088 | 47.60 | 2 | 348.1 | 20.0 | 54.6 | 9.2 |
| 2 0 4 | 1.9042 | 47.72 | 2 | 331.1 | 18.0 | 46.6 | 6.6 |
| −2 3 1 | 1.8847 | 48.25 | 2 | 179.2 | 5.1 | 29.8 | 2.7 |
| 2 2 −2 | 1.8695 | 48.67 | 2 | 305.8 | 14.7 | 68.4 | 13.8 |
| 2 4 0 | 1.8598 | 48.94 | 2 | 321.7 | 16.0 | 40.7 | 4.9 |
| 3 1 −1 | 1.8582 | 48.98 | 2 | 315.6 | 15.4 | 44.4 | 5.8 |
| 0 4 4 | 1.8518 | 49.16 | 2 | 245.6 | 9.2 | 60.9 | 10.8 |
| 1 5 3 | 1.8468 | 49.30 | 2 | 274.7 | 11.5 | 46.3 | 6.2 |
| 1 −4 0 | 1.8448 | 49.36 | 2 | 158.0 | 3.8 | 45.8 | 6.1 |
| 1 3 5 | 1.8411 | 49.47 | 2 | 267.3 | 10.8 | 57.6 | 9.5 |
| −2 1 3 | 1.8410 | 49.47 | 2 | 184.4 | 5.1 | 29.3 | 2.5 |
| 3 4 2 | 1.8213 | 50.04 | 2 | 91.2 | 1.2 | 34.0 | 3.3 |
| 2 3 5 | 1.8081 | 50.43 | 2 | 211.3 | 6.5 | 56.0 | 8.7 |
| 2 5 3 | 1.7986 | 50.72 | 2 | 197.9 | 5.6 | 52.6 | 7.6 |
| 1 0 −4 | 1.7938 | 50.86 | 2 | 173.9 | 4.3 | 48.1 | 6.3 |
| 0 5 3 | 1.7393 | 52.57 | 2 | 220.1 | 6.4 | 37.3 | 3.6 |
| 3 4 4 | 1.7361 | 52.68 | 2 | 156.9 | 3.2 | 27.5 | 2.0 |
| 2 1 5 | 1.7268 | 52.99 | 2 | 118.8 | 1.8 | 38.3 | 3.8 |
| 0 3 5 | 1.7215 | 53.16 | 2 | 222.6 | 6.4 | 35.8 | 3.3 |
| 0 1 5 | 1.7183 | 53.27 | 2 | 111.5 | 1.6 | 32.7 | 2.7 |
| 2 1 −3 | 1.7167 | 53.32 | 2 | 144.2 | 2.7 | 38.8 | 3.8 |
| 2 5 1 | 1.7018 | 53.82 | 2 | 129.3 | 2.1 | 33.1 | 2.7 |
| 4 2 2 | 1.6530 | 55.55 | 2 | 284.7 | 9.4 | 22.8 | 1.2 |
| 3 3 5 | 1.6439 | 55.88 | 2 | 264.5 | 8.0 | 32.3 | 2.5 |
| −2 3 3 | 1.6434 | 55.90 | 2 | 72.3 | 0.6 | 30.0 | 2.1 |
| 4 1 1 | 1.6270 | 56.52 | 2 | 83.5 | 0.8 | 32.7 | 2.5 |
| 3 5 3 | 1.6259 | 56.56 | 2 | 271.9 | 8.2 | 27.2 | 1.7 |
| −1 4 4 | 1.6122 | 57.08 | 2 | 274.6 | 8.2 | 91.0 | 18.9 |
| 2 5 5 | 1.5893 | 57.98 | 2 | 71.4 | 0.5 | 48.5 | 5.2 |
| 0 4 −2 | 1.5869 | 58.08 | 2 | 78.1 | 0.6 | 66.1 | 9.7 |
| −1 5 1 | 1.5814 | 58.30 | 2 | 32.9 | 0.1 | 44.5 | 4.4 |
| 4 1 3 | 1.5812 | 58.31 | 2 | 45.1 | 0.2 | 34.8 | 2.7 |
| 1 −3 3 | 1.5802 | 58.35 | 2 | 282.6 | 8.3 | 24.7 | 1.3 |
| 2 −4 0 | 1.5774 | 58.46 | 2 | 262.3 | 7.1 | 22.7 | 1.1 |
| 0 2 −4 | 1.5768 | 58.49 | 2 | 58.8 | 0.4 | 63.4 | 8.8 |
| 1 −2 4 | 1.5720 | 58.68 | 2 | 140.0 | 2.0 | 17.5 | 0.7 |
| −2 4 2 | 1.5713 | 58.71 | 2 | 76.4 | 0.6 | 67.4 | 9.9 |
| 4 0 2 | 1.5600 | 59.18 | 2 | 48.3 | 0.2 | 43.9 | 4.1 |
| −3 2 2 | 1.5574 | 59.29 | 2 | 185.8 | 3.5 | 25.7 | 1.4 |
| 3 1 5 | 1.5549 | 59.39 | 2 | 26.6 | 0.1 | 30.6 | 2.0 |
| 1 4 −2 | 1.5529 | 59.47 | 2 | 142.0 | 2.0 | 2.6 | 0.0 |
| 1 3 −3 | 1.5511 | 59.55 | 2 | 266.3 | 7.0 | 28.0 | 1.7 |
| 4 3 1 | 1.5491 | 59.64 | 2 | 13.7 | 0.0 | 37.5 | 3.0 |
| 1 6 2 | 1.5440 | 59.85 | 2 | 158.4 | 2.5 | 10.7 | 0.2 |
| −1 1 5 | 1.5426 | 59.91 | 2 | 29.8 | 0.1 | 39.5 | 3.3 |
| −2 2 4 | 1.5425 | 59.92 | 2 | 86.8 | 0.7 | 65.8 | 9.2 |
| −1 5 3 | 1.5409 | 59.99 | 2 | 205.7 | 4.1 | 23.2 | 1.1 |
| 1 2 6 | 1.5374 | 60.14 | 2 | 184.9 | 3.3 | 24.1 | 1.2 |
| 4 0 0 | 1.5320 | 60.37 | 2 | 288.2 | 8.0 | 75.7 | 12.0 |
| 2 0 −4 | 1.5269 | 60.60 | 2 | 226.7 | 4.9 | 26.2 | 1.4 |
| 4 2 0 | 1.5261 | 60.63 | 2 | 32.1 | 0.1 | 60.2 | 7.5 |
| 2 2 6 | 1.5225 | 60.79 | 2 | 227.7 | 4.9 | 56.2 | 6.5 |
| 1 −4 2 | 1.5201 | 60.89 | 2 | 132.6 | 1.7 | 30.2 | 1.9 |
| −1 3 5 | 1.5196 | 60.92 | 2 | 175.9 | 2.9 | 1.7 | 0.0 |
| 3 5 1 | 1.5187 | 60.96 | 2 | 68.9 | 0.4 | 38.1 | 3.0 |
| 2 4 6 | 1.5118 | 61.26 | 2 | 13.4 | 0.0 | 38.4 | 3.0 |
| 2 6 2 | 1.5112 | 61.29 | 2 | 232.5 | 5.0 | 72.2 | 10.6 |
| 2 6 4 | 1.5092 | 61.38 | 2 | 37.3 | 0.1 | 29.5 | 1.8 |
| 4 4 2 | 1.5067 | 61.49 | 2 | 58.4 | 0.3 | 57.8 | 6.8 |
| 1 4 6 | 1.5020 | 61.71 | 2 | 76.5 | 0.5 | 28.0 | 1.6 |
| 1 −1 5 | 1.4986 | 61.86 | 2 | 254.1 | 5.9 | 56.8 | 6.5 |
| −3 3 1 | 1.4984 | 61.87 | 2 | 236.1 | 5.1 | 51.0 | 5.2 |
| 3 5 5 | 1.4975 | 61.91 | 2 | 62.4 | 0.4 | 52.8 | 5.6 |
| 0 5 −1 | 1.4921 | 62.16 | 2 | 98.4 | 0.9 | 32.1 | 2.1 |
| 4 0 3 | 1.4916 | 62.19 | 2 | 37.8 | 0.1 | 29.3 | 1.7 |
| 1 5 −1 | 1.4905 | 62.24 | 2 | 257.0 | 5.9 | 55.3 | 6.1 |
| 4 4 4 | 1.4879 | 62.36 | 2 | 288.7 | 7.5 | 86.2 | 14.8 |
| 1 2 −4 | 1.4857 | 62.46 | 2 | 162.9 | 2.4 | 38.0 | 2.9 |
| 0 6 2 | 1.4837 | 62.55 | 2 | 206.6 | 3.8 | 37.2 | 2.7 |
| 2 −2 4 | 1.4738 | 63.02 | 2 | 28.9 | 0.1 | 63.2 | 7.8 |
| 3 −3 1 | 1.4737 | 63.02 | 2 | 74.6 | 0.5 | 55.9 | 6.1 |
| −3 1 3 | 1.4681 | 63.29 | 2 | 219.0 | 4.2 | 56.0 | 6.1 |
| 0 2 6 | 1.4618 | 63.60 | 2 | 186.4 | 3.0 | 39.1 | 3.0 |
| 4 1 −1 | 1.4456 | 64.40 | 2 | 113.0 | 1.1 | 30.7 | 1.8 |
| 3 4 6 | 1.4359 | 64.89 | 2 | 83.5 | 0.6 | 65.2 | 8.0 |
| 2 4 −2 | 1.4352 | 64.92 | 2 | 58.6 | 0.3 | 76.9 | 11.1 |
| 3 6 4 | 1.4262 | 65.38 | 2 | 79.5 | 0.5 | 77.3 | 11.1 |
| 3 2 6 | 1.4242 | 65.49 | 2 | 147.0 | 1.7 | 41.1 | 3.1 |
| 0 6 4 | 1.4232 | 65.54 | 2 | 54.4 | 0.2 | 38.6 | 2.8 |
| 3 1 −3 | 1.4226 | 65.57 | 2 | 78.7 | 0.5 | 59.9 | 6.7 |
| 4 5 3 | 1.4132 | 66.06 | 2 | 99.8 | 0.8 | 29.5 | 1.6 |
| 1 −5 1 | 1.4121 | 66.12 | 2 | 297.9 | 7.0 | 146.8 | 39.4 |
| 4 0 4 | 1.3884 | 67.39 | 2 | 282.3 | 6.0 | 77.5 | 10.7 |
| 3 5 6 | 1.3790 | 67.92 | 2 | 30.3 | 0.1 | 30.3 | 1.6 |
| 1 1 −5 | 1.3776 | 67.99 | 2 | 257.0 | 4.9 | 134.0 | 31.6 |
| 4 −1 3 | 1.3751 | 68.14 | 2 | 76.5 | 0.4 | 32.0 | 1.8 |
| −2 4 4 | 1.3722 | 68.30 | 2 | 204.1 | 3.1 | 115.9 | 23.5 |
| 4 −2 0 | 1.3581 | 69.11 | 2 | 9.9 | 0.0 | 65.9 | 7.5 |
| −1 6 2 | 1.3579 | 69.12 | 2 | 186.9 | 2.5 | 31.7 | 1.7 |
| 2 0 6 | 1.3548 | 69.30 | 2 | 23.9 | 0.0 | 50.8 | 4.4 |
| 4 5 5 | 1.3494 | 69.62 | 2 | 64.2 | 0.3 | 33.6 | 1.9 |
| 4 4 0 | 1.3457 | 69.84 | 2 | 239.4 | 4.0 | 46.8 | 3.7 |
| 0 0 6 | 1.3445 | 69.91 | 2 | 70.0 | 0.3 | 41.4 | 2.9 |

### Limits

As a test, six supercells were drawn from the harmonic phonons' own distribution of displacements, with zero-point motion. This is the rms force that the harmonic constants miss in them, as a share of the whole, at the first of 100, 300 and 600 K where it passes 40%. The test's supercell is smaller than the phonons', and has harmonic constants of its own. A large share need not shift an element's mean frequency much.

| T (K) | All atoms of S56 | B | O | Sb | Lu |
| --- | --- | --- | --- | --- | --- |
| 600 | 32% | 25% | 34% | 44% | 33% |

Texture, absorption, anomalous scattering and diffuse scattering are left out. Neutrons are strongly absorbed by natural B, and that absorption is left out. With the force constants interpolated between the supercell's own wave vectors, S56 has imaginary modes down to 0.42i THz, which are left out of any sum that meets them. At q = (−1/30, 1/10, −1/15) in the conventional cell's reciprocal axes, interpolation gives 0.42i THz, and a supercell that holds that wave vector gives 0.51 THz. So that mode is an artefact of the interpolation. False softness tends to overstate the atoms' thermal motion, and makes other values that hang on the lowest modes less sure. For Sb in S56 44% of the rms force isn't harmonic at 600 K, so that element's motion is rough from there. No separate long-range electric term is added to the phonons, so the splitting of longitudinal from transverse optical modes is missing at Γ and rough near it.

## Local structure and the atoms' vibrations of polymorph S56

The phonons here are calculated in the learned interatomic potential that was used for the structure search.

Total scattering and X-ray absorption fine structure see distances between atoms, blurred by vibration. Neighbours tend to move together, so the blur is less than their separate motions would give. For two atoms joined by the unit vector d, the mean square relative displacement is σ² = d·U₁·d + d·U₂·d − 2⟨(d·u₁)(d·u₂)⟩, where U is an atom's own mean square displacement and the last term is summed over all the phonons with their phases.

### Polymorph S56

The phonons are the learned potential's, from a supercell of 3480 atoms and a mesh of 10×6×6 wave vectors. Distances are those of its static structure, with no thermal expansion.

#### Near contacts

Each row is a set of contacts that symmetry makes equal, in the first shell of its two elements. Two elements are listed if their shortest distance is within 1.25 times the larger of their nearest-neighbour distances. A shell ends at the widest gap in their distances that begins within 1.35 times the shortest. σ² is in Å². The last column is the share of the two atoms' separate motion at 300 K that their moving together removes.

| Pair | Length (Å) | In the primitive cell | σ² at 20 K | σ² at 100 K | σ² at 200 K | σ² at 300 K | σ² at 450 K | σ² at 600 K | Correlation |
| --- | --- | --- | --- | --- | --- | --- | --- | --- | --- |
| B–O | 1.328 | 1 | 0.0019 | 0.0019 | 0.0019 | 0.0020 | 0.0020 | 0.0022 | 81% |
| B–O | 1.335 | 1 | 0.0020 | 0.0020 | 0.0020 | 0.0020 | 0.0021 | 0.0023 | 85% |
| B–O | 1.352 | 1 | 0.0021 | 0.0021 | 0.0021 | 0.0021 | 0.0023 | 0.0024 | 84% |
| B–O | 1.355 | 1 | 0.0021 | 0.0021 | 0.0021 | 0.0021 | 0.0022 | 0.0024 | 83% |
| B–O | 1.356 | 1 | 0.0021 | 0.0021 | 0.0021 | 0.0022 | 0.0023 | 0.0025 | 79% |
| B–O | 1.357 | 1 | 0.0021 | 0.0021 | 0.0021 | 0.0021 | 0.0022 | 0.0024 | 83% |
| B–O | 1.358 | 1 | 0.0021 | 0.0021 | 0.0022 | 0.0022 | 0.0024 | 0.0026 | 84% |
| B–O | 1.361 | 1 | 0.0021 | 0.0021 | 0.0022 | 0.0022 | 0.0023 | 0.0025 | 82% |
| B–O | 1.361 | 1 | 0.0021 | 0.0021 | 0.0021 | 0.0021 | 0.0023 | 0.0024 | 82% |
| B–O | 1.363 | 1 | 0.0021 | 0.0022 | 0.0023 | 0.0023 | 0.0025 | 0.0028 | 78% |
| B–O | 1.364 | 1 | 0.0022 | 0.0022 | 0.0022 | 0.0023 | 0.0025 | 0.0028 | 83% |
| B–O | 1.368 | 1 | 0.0022 | 0.0022 | 0.0022 | 0.0022 | 0.0023 | 0.0025 | 83% |
| B–O | 1.382 | 1 | 0.0022 | 0.0022 | 0.0022 | 0.0023 | 0.0024 | 0.0026 | 81% |
| B–O | 1.388 | 1 | 0.0023 | 0.0023 | 0.0024 | 0.0024 | 0.0026 | 0.0029 | 80% |
| B–O | 1.391 | 1 | 0.0023 | 0.0023 | 0.0023 | 0.0024 | 0.0025 | 0.0027 | 82% |
| B–O | 1.392 | 1 | 0.0023 | 0.0023 | 0.0023 | 0.0024 | 0.0026 | 0.0028 | 80% |
| B–O | 1.393 | 1 | 0.0023 | 0.0023 | 0.0023 | 0.0024 | 0.0025 | 0.0028 | 80% |
| B–O | 1.394 | 1 | 0.0023 | 0.0023 | 0.0023 | 0.0024 | 0.0025 | 0.0028 | 82% |
| B–O | 1.397 | 1 | 0.0023 | 0.0023 | 0.0024 | 0.0024 | 0.0026 | 0.0029 | 80% |
| B–O | 1.398 | 1 | 0.0023 | 0.0023 | 0.0023 | 0.0024 | 0.0026 | 0.0028 | 80% |
| B–O | 1.401 | 1 | 0.0023 | 0.0023 | 0.0024 | 0.0024 | 0.0026 | 0.0029 | 86% |
| B–O | 1.402 | 1 | 0.0023 | 0.0024 | 0.0024 | 0.0025 | 0.0027 | 0.0030 | 80% |
| B–O | 1.405 | 1 | 0.0024 | 0.0024 | 0.0024 | 0.0025 | 0.0026 | 0.0029 | 78% |
| B–O | 1.406 | 1 | 0.0024 | 0.0024 | 0.0024 | 0.0025 | 0.0027 | 0.0029 | 79% |
| Sb–O | 1.969 | 1 | 0.0020 | 0.0020 | 0.0021 | 0.0024 | 0.0030 | 0.0036 | 81% |
| Sb–O | 1.990 | 1 | 0.0021 | 0.0021 | 0.0023 | 0.0027 | 0.0033 | 0.0041 | 77% |
| Sb–O | 1.992 | 1 | 0.0021 | 0.0021 | 0.0023 | 0.0027 | 0.0034 | 0.0042 | 80% |
| Sb–O | 1.995 | 1 | 0.0021 | 0.0021 | 0.0023 | 0.0027 | 0.0034 | 0.0042 | 77% |
| Sb–O | 1.996 | 1 | 0.0021 | 0.0022 | 0.0024 | 0.0028 | 0.0035 | 0.0044 | 77% |
| Sb–O | 2.004 | 1 | 0.0021 | 0.0022 | 0.0024 | 0.0028 | 0.0036 | 0.0044 | 76% |
| Sb–O | 2.036 | 1 | 0.0023 | 0.0024 | 0.0027 | 0.0032 | 0.0041 | 0.0051 | 75% |
| Sb–O | 2.043 | 1 | 0.0023 | 0.0023 | 0.0027 | 0.0032 | 0.0041 | 0.0051 | 73% |
| Sb–O | 2.043 | 1 | 0.0025 | 0.0027 | 0.0035 | 0.0044 | 0.0060 | 0.0076 | 64% |
| Sb–O | 2.055 | 1 | 0.0023 | 0.0025 | 0.0029 | 0.0035 | 0.0045 | 0.0057 | 70% |
| Sb–O | 2.070 | 1 | 0.0025 | 0.0026 | 0.0030 | 0.0036 | 0.0048 | 0.0061 | 70% |
| Sb–O | 2.079 | 1 | 0.0026 | 0.0028 | 0.0034 | 0.0042 | 0.0056 | 0.0072 | 69% |
| Sb–O | 2.082 | 1 | 0.0027 | 0.0030 | 0.0037 | 0.0046 | 0.0063 | 0.0080 | 64% |
| Sb–O | 2.199 | 1 | 0.0039 | 0.0051 | 0.0077 | 0.0107 | 0.0153 | 0.0201 | 38% |
| Sb–O | 2.274 | 1 | 0.0053 | 0.0083 | 0.0137 | 0.0195 | 0.0286 | 0.0378 | 8% |
| Sb–O | 2.298 | 1 | 0.0062 | 0.0110 | 0.0192 | 0.0278 | 0.0410 | 0.0543 | −18% |
| Sb–O | 2.433 | 1 | 0.0055 | 0.0086 | 0.0142 | 0.0203 | 0.0298 | 0.0394 | −5% |
| Sb–O | 2.433 | 1 | 0.0055 | 0.0075 | 0.0119 | 0.0168 | 0.0245 | 0.0323 | 20% |
| Sb–O | 2.530 | 1 | 0.0047 | 0.0061 | 0.0094 | 0.0131 | 0.0189 | 0.0249 | 18% |
| Lu–O | 2.165 | 1 | 0.0024 | 0.0026 | 0.0030 | 0.0037 | 0.0049 | 0.0062 | 67% |
| Lu–O | 2.192 | 1 | 0.0031 | 0.0033 | 0.0041 | 0.0053 | 0.0073 | 0.0093 | 63% |
| Lu–O | 2.215 | 1 | 0.0027 | 0.0030 | 0.0037 | 0.0048 | 0.0066 | 0.0084 | 58% |
| Lu–O | 2.217 | 1 | 0.0031 | 0.0033 | 0.0041 | 0.0052 | 0.0071 | 0.0091 | 63% |
| Lu–O | 2.235 | 1 | 0.0026 | 0.0028 | 0.0036 | 0.0046 | 0.0062 | 0.0080 | 60% |
| Lu–O | 2.244 | 1 | 0.0026 | 0.0027 | 0.0033 | 0.0042 | 0.0056 | 0.0071 | 63% |
| Lu–O | 2.244 | 1 | 0.0026 | 0.0029 | 0.0038 | 0.0048 | 0.0066 | 0.0085 | 55% |
| Lu–O | 2.256 | 1 | 0.0028 | 0.0030 | 0.0038 | 0.0048 | 0.0065 | 0.0083 | 59% |
| Lu–O | 2.267 | 1 | 0.0032 | 0.0034 | 0.0044 | 0.0056 | 0.0078 | 0.0100 | 57% |
| Lu–O | 2.281 | 1 | 0.0030 | 0.0033 | 0.0041 | 0.0052 | 0.0071 | 0.0092 | 60% |
| Lu–O | 2.286 | 1 | 0.0038 | 0.0044 | 0.0061 | 0.0081 | 0.0115 | 0.0149 | 45% |
| Lu–O | 2.290 | 1 | 0.0030 | 0.0032 | 0.0040 | 0.0051 | 0.0069 | 0.0089 | 54% |
| Lu–O | 2.297 | 1 | 0.0030 | 0.0038 | 0.0054 | 0.0073 | 0.0103 | 0.0134 | 38% |
| Lu–O | 2.308 | 1 | 0.0035 | 0.0041 | 0.0057 | 0.0076 | 0.0107 | 0.0140 | 42% |
| Lu–O | 2.346 | 1 | 0.0033 | 0.0036 | 0.0047 | 0.0061 | 0.0085 | 0.0110 | 48% |
| Lu–O | 2.356 | 1 | 0.0037 | 0.0043 | 0.0058 | 0.0078 | 0.0110 | 0.0143 | 42% |
| Lu–O | 2.360 | 1 | 0.0033 | 0.0038 | 0.0052 | 0.0068 | 0.0096 | 0.0124 | 47% |
| Lu–O | 2.376 | 1 | 0.0033 | 0.0038 | 0.0051 | 0.0068 | 0.0094 | 0.0123 | 49% |
| Lu–O | 2.380 | 1 | 0.0040 | 0.0046 | 0.0063 | 0.0084 | 0.0119 | 0.0156 | 38% |
| Lu–O | 2.441 | 1 | 0.0039 | 0.0049 | 0.0073 | 0.0100 | 0.0143 | 0.0187 | 34% |
| Lu–O | 2.478 | 1 | 0.0045 | 0.0058 | 0.0089 | 0.0123 | 0.0178 | 0.0234 | 28% |

Where a shell is narrow, a measurement sees its thermal σ² and the static variance of its lengths added together. By kind, and split at any gap of over 0.2 Å, these are:

| Pair | Contacts in the primitive cell | Mean length (Å) | Static variance (Å²) | Thermal σ² at 20 K (Å²) | At 300 K | Range of lengths (Å) | Range of σ² at 300 K |
| --- | --- | --- | --- | --- | --- | --- | --- |
| B–O | 24 | 1.375 | 0.0005 | 0.0022 | 0.0023 | 1.328 to 1.406 | 0.0020 to 0.0025 |
| Sb–O | 19 | 2.133 | 0.0290 | 0.0032 | 0.0079 | 1.969 to 2.530 | 0.0024 to 0.0278 |
| Lu–O | 21 | 2.297 | 0.0062 | 0.0032 | 0.0064 | 2.165 to 2.478 | 0.0037 to 0.0123 |

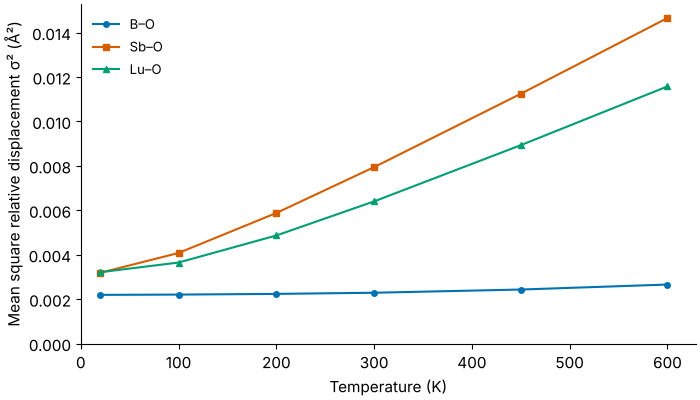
The mean σ² of each kind of near contact in S56. A stiff bond has a small value that rises slowly.

#### Pair distribution

Every pair within 13.5 Å adds a Gaussian of variance σ² at its distance. With ρᵢⱼ(r) the pairs of two elements per Å and per atom, each counted from both of its atoms, ρ the atoms per Å³ and w an element's weight, G(r) = Σ wᵢ·wⱼ·ρᵢⱼ(r)/(⟨w⟩²·r) − 4πr·ρ. Here ρ = 1/11.765. For X-rays w is taken as the atomic number, and for neutrons it is the natural element's scattering length in pymatgen's table. At 300 K, in 1/Å²:

| r (Å) | X-rays | neutrons |
| --- | --- | --- |
| 1.20 | −1.28 | −1.26 |
| 1.30 | −1.05 | 0.99 |
| 1.40 | −0.75 | 3.77 |
| 1.50 | −1.55 | −1.24 |
| 1.60 | −1.71 | −1.71 |
| 1.70 | −1.82 | −1.82 |
| 1.80 | −1.92 | −1.92 |
| 1.90 | −1.59 | −1.71 |
| 2.00 | 0.41 | −0.29 |
| 2.10 | −0.20 | −0.79 |
| 2.20 | 0.68 | −0.18 |
| 2.30 | 1.21 | 1.37 |
| 2.40 | −0.04 | 1.57 |
| 2.50 | −1.58 | −1.30 |
| 2.60 | −1.96 | −1.74 |
| 2.70 | −1.71 | −0.89 |
| 2.80 | −1.63 | −0.34 |
| 2.90 | −1.36 | 0.36 |
| 3.00 | −0.36 | 1.77 |
| 3.10 | −0.48 | 1.67 |
| 3.20 | −0.98 | 1.03 |
| 3.30 | −1.13 | 0.81 |
| 3.40 | −1.51 | 0.24 |
| 3.50 | −1.81 | −0.37 |
| 3.60 | −1.97 | −0.76 |
| 3.70 | −2.15 | −1.18 |
| 3.80 | −1.22 | −1.34 |
| 3.90 | 2.53 | −0.57 |
| 4.00 | 6.37 | 0.69 |
| 4.10 | 8.29 | 1.31 |
| 4.20 | 6.56 | 1.27 |
| 4.30 | 2.24 | 0.64 |
| 4.40 | −0.21 | 0.40 |
| 4.50 | 0.21 | 0.65 |
| 4.60 | 0.38 | 0.71 |
| 4.70 | 0.40 | 0.76 |
| 4.80 | 1.16 | 0.80 |
| 4.90 | 0.75 | 0.36 |
| 5.00 | −0.74 | −0.32 |
| 5.10 | −1.62 | −0.73 |
| 5.20 | −1.79 | −0.97 |
| 5.30 | −1.95 | −1.01 |
| 5.40 | −2.62 | −1.01 |
| 5.50 | −3.40 | −1.13 |
| 5.60 | −3.72 | −1.32 |
| 5.70 | −3.50 | −1.47 |
| 5.80 | −2.79 | −1.22 |
| 5.90 | −1.29 | −0.61 |
| 6.00 | 1.32 | −0.06 |
| 6.10 | 2.21 | 0.14 |
| 6.20 | 1.57 | 0.25 |
| 6.30 | 2.43 | 0.58 |
| 6.40 | 3.25 | 0.87 |
| 6.50 | 3.50 | 1.09 |
| 6.60 | 2.89 | 1.16 |
| 6.70 | 0.70 | 0.91 |
| 6.80 | −1.08 | 0.48 |
| 6.90 | −1.67 | 0.31 |
| 7.00 | −1.95 | 0.44 |
| 7.10 | −2.10 | 0.57 |
| 7.20 | −1.79 | 0.55 |
| 7.30 | −1.50 | 0.46 |
| 7.40 | −1.38 | 0.44 |
| 7.50 | −1.57 | 0.26 |
| 7.60 | −1.93 | −0.17 |
| 7.70 | −1.69 | −0.63 |
| 7.80 | −0.20 | −0.81 |
| 7.90 | 2.60 | −0.47 |
| 8.00 | 5.37 | 0.04 |

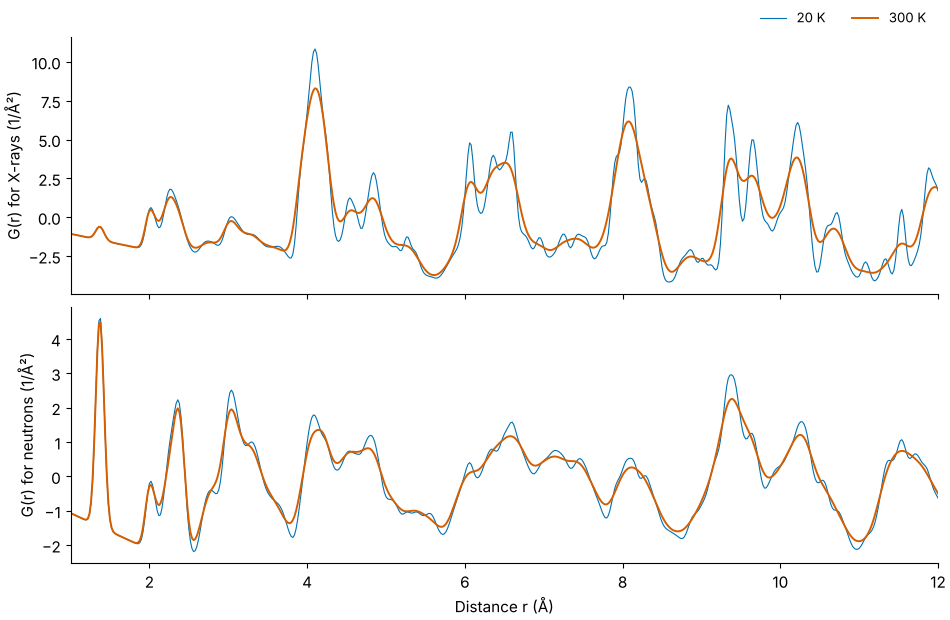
The reduced pair distribution function of S56 at 20 and 300 K, weighted for X-rays and for neutrons. The peaks' widths come from harmonic vibration alone, with no instrument's blur.

#### Kinetic energies and isotopes

An atom's kinetic energy K is half of its share of every mode's energy, and its mean force constant is its mass times its mean square angular frequency. K exceeds the classical 3kT/2 by an amount that, when hot, goes as the force constant over the mass, so among one element's sites the stiffest draws the heavy isotopes most. Modes too soft to count elsewhere are given their classical energy here. For a nominal isotope one unit heavier than the element's mean mass m, whether or not it has one, ln β = (K/kT − 3/2)/(m + 1), to first order in the mass. For the first site below at 300 K that is (88.653/25.852 − 1.5)/(10.81 + 1) = 163.36×10⁻³. Between two phases at equilibrium the difference of their 1000 ln β is the vibrational part of the fractionation, per thousand. In the heaviest elements the nucleus's size matters more.

| Element | Atoms | Nearest neighbour (Å) | K at 20 K (meV) | K at 300 K | K at 600 K | Force constant (N/m) | 1000 ln β at 300 K | At 600 K |
| --- | --- | --- | --- | --- | --- | --- | --- | --- |
| B | 1 | 1.363 | 82.913 | 88.653 | 109.235 | 612 | 163.36 | 51.88 |
| B | 1 | 1.361 | 83.280 | 88.847 | 109.242 | 610 | 163.99 | 51.89 |
| B | 1 | 1.356 | 84.462 | 90.131 | 110.407 | 639 | 168.20 | 53.80 |
| B | 1 | 1.358 | 84.058 | 89.786 | 110.061 | 630 | 167.07 | 53.23 |
| B | 1 | 1.328 | 83.911 | 89.719 | 110.205 | 636 | 166.85 | 53.47 |
| B | 1 | 1.355 | 83.714 | 89.329 | 109.695 | 622 | 165.57 | 52.63 |
| B | 1 | 1.352 | 84.432 | 90.105 | 110.404 | 639 | 168.11 | 53.79 |
| B | 1 | 1.335 | 83.115 | 88.807 | 109.386 | 617 | 163.86 | 52.13 |
| O | 1 | 1.364 | 43.346 | 57.881 | 88.813 | 309 | 43.47 | 12.81 |
| O | 1 | 1.356 | 44.668 | 58.594 | 89.292 | 324 | 45.09 | 13.35 |
| O | 1 | 1.392 | 45.464 | 59.034 | 89.346 | 321 | 46.09 | 13.41 |
| O | 1 | 1.394 | 46.224 | 59.064 | 89.314 | 319 | 46.16 | 13.38 |
| O | 1 | 1.397 | 46.562 | 59.660 | 89.691 | 329 | 47.52 | 13.81 |
| O | 1 | 1.398 | 46.576 | 59.440 | 89.532 | 325 | 47.02 | 13.63 |
| O | 1 | 1.355 | 46.023 | 59.151 | 89.598 | 332 | 46.36 | 13.70 |
| O | 1 | 1.402 | 44.896 | 58.058 | 88.649 | 300 | 43.87 | 12.62 |
| O | 1 | 1.406 | 46.636 | 59.213 | 89.315 | 317 | 46.50 | 13.38 |
| O | 1 | 1.361 | 46.430 | 59.595 | 89.856 | 338 | 47.37 | 13.99 |
| O | 1 | 1.361 | 44.944 | 58.409 | 89.120 | 318 | 44.67 | 13.16 |
| O | 1 | 1.405 | 47.153 | 59.604 | 89.583 | 325 | 47.39 | 13.68 |
| O | 1 | 1.391 | 45.301 | 58.850 | 89.226 | 317 | 45.68 | 13.28 |
| O | 1 | 1.352 | 41.365 | 57.693 | 88.931 | 316 | 43.04 | 12.94 |
| O | 1 | 1.388 | 44.631 | 58.126 | 88.766 | 304 | 44.03 | 12.75 |
| O | 1 | 1.368 | 46.057 | 59.901 | 90.066 | 344 | 48.06 | 14.23 |
| O | 1 | 1.335 | 43.507 | 58.674 | 89.609 | 337 | 45.27 | 13.71 |
| O | 1 | 1.363 | 44.747 | 58.398 | 89.120 | 318 | 44.65 | 13.16 |
| O | 1 | 1.393 | 45.787 | 58.985 | 89.275 | 318 | 45.98 | 13.33 |
| O | 1 | 1.328 | 45.110 | 59.387 | 90.023 | 349 | 46.90 | 14.18 |
| O | 1 | 1.358 | 44.403 | 58.826 | 89.437 | 327 | 45.62 | 13.52 |
| O | 1 | 1.401 | 45.669 | 58.969 | 89.268 | 318 | 45.95 | 13.33 |
| O | 1 | 1.382 | 46.110 | 59.404 | 89.617 | 329 | 46.94 | 13.72 |
| O | 1 | 1.357 | 46.485 | 59.836 | 90.055 | 345 | 47.92 | 14.22 |
| Sb | 1 | 1.996 | 14.124 | 41.261 | 78.862 | 258 | 0.78 | 0.21 |
| Sb | 1 | 1.969 | 14.996 | 41.587 | 79.035 | 292 | 0.89 | 0.23 |
| Sb | 1 | 1.992 | 14.649 | 41.424 | 78.946 | 274 | 0.83 | 0.22 |
| Sb | 1 | 2.004 | 15.303 | 41.563 | 79.018 | 288 | 0.88 | 0.23 |
| Sb | 1 | 1.990 | 14.409 | 41.445 | 78.962 | 277 | 0.84 | 0.22 |
| Lu | 1 | 2.192 | 11.734 | 40.332 | 78.356 | 225 | 0.34 | 0.09 |
| Lu | 1 | 2.215 | 12.294 | 40.452 | 78.417 | 242 | 0.37 | 0.09 |
| Lu | 1 | 2.165 | 11.869 | 40.350 | 78.366 | 228 | 0.35 | 0.09 |

### Limits

As a test, six supercells were drawn from the harmonic phonons' own distribution of displacements, with zero-point motion. This is the rms force that the harmonic constants miss in them, as a share of the whole, at the first of 100, 300 and 600 K where it passes 40%. The test's supercell is smaller than the phonons', and has harmonic constants of its own. A large share need not shift an element's mean frequency much.

| T (K) | All atoms of S56 | B | O | Sb | Lu |
| --- | --- | --- | --- | --- | --- |
| 600 | 32% | 25% | 34% | 44% | 33% |

The motion is harmonic, so the peaks are symmetric. These values have no error bar of their own. With the force constants interpolated between the supercell's own wave vectors, S56 has imaginary modes down to 0.42i THz, which are left out of any sum that meets them. At q = (−1/30, 1/10, −1/15) in the conventional cell's reciprocal axes, interpolation gives 0.42i THz, and a supercell that holds that wave vector gives 0.51 THz. So that mode is an artefact of the interpolation. False softness tends to overstate the atoms' thermal motion, and makes other values that hang on the lowest modes less sure. For Sb in S56 44% of the rms force isn't harmonic at 600 K, so that element's motion is rough from there. No separate long-range electric term is added to the phonons, so the splitting of longitudinal from transverse optical modes is missing at Γ and rough near it. Neutrons are strongly absorbed by natural B, and that absorption is left out.

## Optical properties of Lu3B8Sb5O24 in polymorph S56

It is one ordered structure, in space group P1.

#### Set-up

The cell has 40 atoms, and these vectors in Å, which fix the axes x, y and z and all fractional coordinates: a₁ = (6.5979, -0.0030, 0.0038); a₂ = (2.8340, 8.8753, 0.0004); a₃ = (3.1719, 3.4985, 8.0387). The ground state is that of r²SCAN+rVV10 in VASP, at 600 eV on a 3×2×2 mesh, with 318 valence electrons.

```
       N       E                     dE             d eps       ncg     rms          rms(c)
DAV:   1    -0.534189315851E+03   -0.53419E+03   -0.78462E+00  5512   0.244E+01    0.267E+00
DAV:   2    -0.534208010561E+03   -0.18695E-01   -0.14625E+00  5400   0.194E+01    0.124E+00
DAV:   3    -0.534222021872E+03   -0.14011E-01   -0.30451E-01  5848   0.770E+00    0.727E-01
DAV:   4    -0.534244642659E+03   -0.22621E-01   -0.22604E-01  5664   0.489E+00    0.534E-01
DAV:   5    -0.534252264577E+03   -0.76219E-02   -0.92958E-02  5432   0.394E+00    0.339E-01
DAV:   6    -0.534258898993E+03   -0.66344E-02   -0.69451E-02  5968   0.187E+00    0.148E-01
DAV:   7    -0.534263115865E+03   -0.42169E-02   -0.43351E-02  5664   0.152E+00    0.125E-01
DAV:   8    -0.534264684650E+03   -0.15688E-02   -0.17203E-02  5840   0.918E-01    0.610E-02
DAV:   9    -0.534265527886E+03   -0.84324E-03   -0.88767E-03  5216   0.596E-01    0.575E-02
DAV:  10    -0.534265807593E+03   -0.27971E-03   -0.33004E-03  4800   0.388E-01    0.258E-02
DAV:  11    -0.534265916360E+03   -0.10877E-03   -0.16665E-03  4632   0.264E-01    0.348E-02
DAV:  12    -0.534265968803E+03   -0.52443E-04   -0.75416E-04  3832   0.257E-01    0.185E-02
DAV:  13    -0.534265967953E+03    0.85017E-06   -0.50225E-04  4136   0.127E-01    0.863E-03
DAV:  14    -0.534265973427E+03   -0.54746E-05   -0.21945E-04  3680   0.126E-01    0.133E-02
DAV:  15    -0.534265969710E+03    0.37177E-05   -0.84691E-05  3616   0.828E-02
   1 F= -.53426597E+03 E0= -.53426597E+03  d E =-.337895E-13
```

Its density was then held while many empty bands were found on other meshes. ε₂ is the sum of the squared dipoles of all the vertical transitions at each energy, integrated by tetrahedra, and ε₁ follows from it by the Kramers–Kronig relation. This treats electrons and holes as independent, so it has no excitons, no local fields and no transitions that need a phonon. These are the optical run's main settings.

```
ENCUT = 600
NBANDS = 301
ISMEAR = -5
SIGMA = 0.03
METAGGA = R2SCAN
LUSE_VDW = True
BPARAM = 11.95
CPARAM = 0.0093
ICHARG = 11
LOPTICS = True
OMEGAMAX = 120
NEDOS = 12001
CSHIFT = 1e-06
```

#### Convergence

On the 3×2×2 mesh VASP's real part begins with the static tensor:

```
  frequency dependent      REAL DIELECTRIC FUNCTION (independent particle, no local field effects) density-density
     E(ev)        X           Y           Z          XY          YZ          ZX
    0.000000    3.827286    3.959610    3.977047   -0.075469    0.023010   -0.030807
```

On the 4×3×3 mesh VASP's real part begins with the static tensor:

```
  frequency dependent      REAL DIELECTRIC FUNCTION (independent particle, no local field effects) density-density
     E(ev)        X           Y           Z          XY          YZ          ZX
    0.000000    3.827263    3.957638    3.976040   -0.074422    0.021225   -0.031546
```

| Mesh | Distinct points | Bands | Complete to (eV) | Least direct gap (eV) | ε₁(0) along x | Along y | Along z | Mean |
| --- | --- | --- | --- | --- | --- | --- | --- | --- |
| 3×2×2 | 8 | 304 | 23.79 | 4.193 | 3.827 | 3.960 | 3.977 | 3.921 |
| 4×3×3 | 19 | 304 | 23.45 | 4.173 | 3.827 | 3.958 | 3.976 | 3.920 |

A run is complete up to its top band's lowest level, measured from the valence top. VASP rounds the number of bands up to suit its processors, so two meshes can have unlike numbers. The finer mesh is the one used from here on. As a check, the static limit was also summed directly from the dipoles at the mesh's points, as ε = 1 + (8π e²/V) Σ w r²/ΔE, where r² is the squared dipole as a mean over x, y and z, with e² = 14.400 eV Å, V = 470.73 Å³ and w each point's weight with its spins. That gives 3.918, against 3.920 from VASP. Up to 21 eV, where both runs are complete, this sum is 3.734 on the coarser mesh and 3.733 on the finer. The table shows how this sum and the oscillator strengths build up with the transitions' energy.

| Up to (eV) | ε₁(0) so far | Electrons' worth of strength |
| --- | --- | --- |
| 5 | 1.176 | 1.31 |
| 6 | 1.566 | 5.36 |
| 7 | 1.942 | 10.81 |
| 8 | 2.305 | 17.76 |
| 9 | 2.581 | 24.55 |
| 10 | 2.793 | 31.07 |
| 11 | 2.963 | 37.41 |
| 12 | 3.104 | 43.80 |
| 14 | 3.322 | 56.26 |
| 16 | 3.477 | 68.16 |
| 18 | 3.596 | 79.80 |
| 20 | 3.694 | 91.91 |
| 22 | 3.765 | 102.53 |
| 24 | 3.810 | 110.47 |
| 26 | 3.834 | 115.70 |
| 28 | 3.846 | 118.48 |
| 30 | 3.850 | 119.88 |
| all | 3.918 | 151.70 |

A complete set of bands would give about the cell's 318 electrons, so 166 are missing, all in transitions above 23.45 eV. One electron's strength at the energy ΔE adds (4π e² ħ²/mV)/ΔE² = 2.93 eV²/ΔE² to the static permittivity. So the permittivity here is too low, by at most 166 × 2.93/23.45² = 0.89, and by less as far as those transitions lie higher.

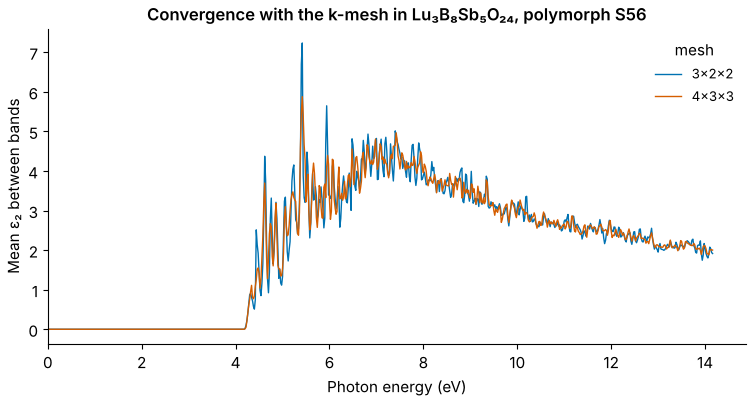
The mean ε₂ of transitions between bands on each k-mesh, as calculated, with no shift and no further smoothing.

#### The gap

The band edges were sought on the finer mesh and in a further run at the held density, at Γ and at the band edges' own points. These are VASP's levels in eV round the gap, where the edges and the least direct gap lie.

```
 k-point     2 :       0.0000    0.0000    0.3333
  band No.  band energies     occupation
    158       2.9070      2.00000
    159       3.2109      2.00000
    160       7.4620      0.00000
    161       7.5323      0.00000
 k-point     3 :       0.5000    0.3333    0.3333
  band No.  band energies     occupation
    158       2.8960      2.00000
    159       3.0606      2.00000
    160       7.2981      0.00000
    161       7.4937      0.00000
 k-point     1 :       0.5000    0.0000    0.0000
  band No.  band energies     occupation
    158       2.9055      2.00000
    159       3.1253      2.00000
    160       7.2985      0.00000
    161       7.6364      0.00000
```

So r²SCAN+rVV10 has the valence top at (0, 0, 0.333) and the conduction bottom at (0.5, 0.333, 0.333), and its gap is 7.2981 − 3.2109 = 4.087 eV. The least direct gap is 4.173 eV, at (0.5, 0, 0).

A semilocal functional tends to make gaps too narrow, so the levels were calculated again in the hybrid HSE06. A gap needs fewer k-points than a spectrum does. It was run at 500 eV on a 2×2×2 mesh, with the band edges' own points added at no weight where the mesh lacks them. r²SCAN was run first with the same settings and no rVV10, to give the starting orbitals and a gap to compare with.

```
 k-point     5 :       0.0000    0.0000    0.5000
  band No.  band energies     occupation
    158       2.9140      2.00000
    159       3.2254      2.00000
    160       7.5283      0.00000
    161       7.5677      0.00000
 k-point     2 :       0.5000    0.0000    0.0000
  band No.  band energies     occupation
    158       2.9180      2.00000
    159       3.1384      2.00000
    160       7.3461      0.00000
    161       7.6799      0.00000
```

Its gap is 7.3461 − 3.2254 = 4.121 eV, and its least direct gap among these few points 4.208 eV. The hybrid then took these settings and cycles.

```
ENCUT = 500
NBANDS = 184
GGA = PE
LHFCALC = True
HFSCREEN = 0.20787
PRECFOCK = Fast
```

```
       N       E                     dE             d eps       ncg     rms          rms(c)
DAV:   1    -0.361256774989E+03   -0.36126E+03   -0.40430E+00  5592   0.852E+01    0.208E+00
DAV:   2    -0.361515883070E+03   -0.25911E+00   -0.25920E+00  6944   0.106E+01    0.125E+00
DAV:   3    -0.361547063528E+03   -0.31180E-01   -0.35208E-01  6072   0.380E+00    0.129E+00
DAV:   4    -0.361544260581E+03    0.28029E-02   -0.58403E-02  6160   0.143E+00    0.950E-01
DAV:   5    -0.361542729863E+03    0.15307E-02   -0.22094E-02  5632   0.107E+00    0.711E-01
DAV:   6    -0.361541744211E+03    0.98565E-03   -0.82608E-03  4504   0.761E-01    0.560E-01
DAV:   7    -0.361540858609E+03    0.88560E-03   -0.20518E-03  3120   0.678E-01    0.418E-01
DAV:   8    -0.361540382014E+03    0.47660E-03   -0.14469E-03  2520   0.504E-01    0.308E-01
DAV:   9    -0.361540139554E+03    0.24246E-03   -0.88466E-04  2320   0.534E-01
   1 F= -.36154014E+03 E0= -.36154014E+03  d E =-.118740E-36
```

These are its levels at every point that was run.

```
 k-point     1 :       0.0000    0.0000    0.0000
  band No.  band energies     occupation
    158       2.4104      2.00000
    159       2.6905      2.00000
    160       7.7600      0.00000
    161       7.8854      0.00000
 k-point     2 :       0.5000    0.0000    0.0000
  band No.  band energies     occupation
    158       2.3627      2.00000
    159       2.5971      2.00000
    160       7.6157      0.00000
    161       7.9361      0.00000
 k-point     3 :       0.0000    0.5000    0.0000
  band No.  band energies     occupation
    158       2.3831      2.00000
    159       2.5138      2.00000
    160       7.7209      0.00000
    161       7.8838      0.00000
 k-point     4 :       0.5000    0.5000    0.0000
  band No.  band energies     occupation
    158       2.3376      2.00000
    159       2.6063      2.00000
    160       7.7941      0.00000
    161       7.9663      0.00000
 k-point     5 :       0.0000    0.0000    0.5000
  band No.  band energies     occupation
    158       2.3485      2.00000
    159       2.7048      2.00000
    160       7.8053      0.00000
    161       7.8388      0.00000
 k-point     6 :       0.5000    0.0000    0.5000
  band No.  band energies     occupation
    158       2.4078      2.00000
    159       2.4402      2.00000
    160       7.7284      0.00000
    161       7.8405      0.00000
 k-point     7 :       0.0000    0.5000    0.5000
  band No.  band energies     occupation
    158       2.2849      2.00000
    159       2.5272      2.00000
    160       7.7295      0.00000
    161       7.9126      0.00000
 k-point     8 :       0.5000    0.5000    0.5000
  band No.  band energies     occupation
    158       2.3706      2.00000
    159       2.5165      2.00000
    160       7.6143      0.00000
    161       7.7677      0.00000
 k-point     9 :       0.0000    0.0000    0.3333
  band No.  band energies     occupation
    158       2.3596      2.00000
    159       2.7023      2.00000
    160       7.7798      0.00000
    161       7.8501      0.00000
 k-point    10 :       0.5000    0.3333    0.3333
  band No.  band energies     occupation
    158       2.3630      2.00000
    159       2.5402      2.00000
    160       7.6143      0.00000
    161       7.8009      0.00000
```

The valence top lies at (0, 0, 0.5) and the conduction bottom at (0.5, 0.5, 0.5), so the gap is 7.6143 − 2.7048 = 4.909 eV. Among these points the least direct gap is 5.019 eV, at (0.5, 0, 0). At the same settings the hybrid thus changes the gap by +0.789 eV. Those settings, with no rVV10, a lower cutoff and fewer points, take the gap from r²SCAN+rVV10's 4.087 to 4.121 eV, which no error bar here covers. Against the gap of the spectrum's own bands, HSE06's lies 4.9095 − 4.0872 = 0.8223 eV higher. Moving all their empty levels up by that puts their least direct gap at 4.173 + 0.822 = 5.00 eV.

For an error bar both were run again on a 2×1×1 mesh. First r²SCAN, then HSE06:

```
 k-point     3 :       0.0000    0.0000    0.3333
  band No.  band energies     occupation
    158       2.9249      2.00000
    159       3.2285      2.00000
    160       7.5042      0.00000
    161       7.5798      0.00000
 k-point     2 :       0.5000    0.0000    0.0000
  band No.  band energies     occupation
    158       2.9200      2.00000
    159       3.1443      2.00000
    160       7.3437      0.00000
    161       7.6804      0.00000
```

```
 k-point     3 :       0.0000    0.0000    0.3333
  band No.  band energies     occupation
    158       2.3546      2.00000
    159       2.7031      2.00000
    160       7.7772      0.00000
    161       7.8513      0.00000
 k-point     4 :       0.5000    0.3333    0.3333
  band No.  band energies     occupation
    158       2.3690      2.00000
    159       2.5458      2.00000
    160       7.6121      0.00000
    161       7.7993      0.00000
```

Here the gaps are 7.3437 − 3.2285 = 4.115 eV and 7.6121 − 2.7031 = 4.909 eV, so the hybrid's change is +0.794 eV. HSE06's gaps on the two meshes differ by |4.9095 − 4.9090| = 0.0005 eV.

Heavy atoms' orbitals make up part of the band edges, so r²SCAN was also run with spinors and spin–orbit coupling, self-consistently on a 2×2×2 mesh with the band edges' own points added. These are the edges without the coupling, and then with it, where each level holds one electron.

```
 k-point     5 :       0.0000    0.0000    0.5000
  band No.  band energies     occupation
    158       2.9139      2.00000
    159       3.2253      2.00000
    160       7.5282      0.00000
    161       7.5677      0.00000
 k-point     2 :       0.5000    0.0000    0.0000
  band No.  band energies     occupation
    158       2.9179      2.00000
    159       3.1384      2.00000
    160       7.3460      0.00000
    161       7.6799      0.00000
```

```
 k-point     5 :       0.0000    0.0000    0.5000
  band No.  band energies     occupation
    315       2.9147      1.00000
    316       2.9147      1.00000
    317       3.2242      1.00000
    318       3.2242      1.00000
    319       7.4264      0.00000
    320       7.4264      0.00000
    321       7.5241      0.00000
    322       7.5241      0.00000
 k-point    10 :       0.5000    0.3333    0.3333
  band No.  band energies     occupation
    315       2.9064      1.00000
    316       2.9096      1.00000
    317       3.0680      1.00000
    318       3.0790      1.00000
    319       7.2876      0.00000
    320       7.3008      0.00000
    321       7.4713      0.00000
    322       7.5006      0.00000
```

The gap goes from 7.3460 − 3.2253 = 4.121 eV to 7.2876 − 3.2242 = 4.063 eV, a change of -0.057 eV. Added to HSE06's gap, that gives 4.85 eV. The spectrum below leaves the coupling out.

#### Which transitions are allowed

A transition's oscillator strength along an axis is f = ΔE |r|² / (ħ²/2m), with r the dipole between its two states, read from VASP's file WAVEDER. It is added up over degenerate levels, for one spin. ħ²/2m is 3.810 eV Å². Here and below, physical constants are CODATA's. V1 is the highest filled band and C1 the lowest empty one. Here a transition counts as allowed if f reaches 0.05 along some axis, as forbidden if it stays under 0.001, and as weak in between. These are the lowest at the points of the further run, among those from at most the 11 highest filled bands to at most the 7 lowest empty ones, with r²SCAN+rVV10's own energies.

At (0.5, 0, 0):

| ΔE (eV) | From | To | r² along x, y, z (Å²) | f along x | f along y | f along z | Kind |
| --- | --- | --- | --- | --- | --- | --- | --- |
| 4.173 | V1 (O p 62%, Sb s 19% and Sb p 11%) | C1 (Sb p 50% and O p 23%) | 0.0123, 0.0110, 0.0001 | 0.0135 | 0.0121 | 0.0001 | weak |
| 4.393 | V2 (O p 64% and Sb s 20%) | C1 (Sb p 50% and O p 23%) | 0.1458, 0.0039, 0.2830 | 0.1681 | 0.0045 | 0.3263 | allowed |
| 4.511 | V1 (O p 62%, Sb s 19% and Sb p 11%) | C2 (Sb p 51% and O p 24%) | 0.0029, 0.0787, 0.0133 | 0.0035 | 0.0931 | 0.0157 | allowed |
| 4.529 | V3 (O p 60% and Sb s 22%) | C1 (Sb p 50% and O p 23%) | 0.0087, 0.0072, 0.1063 | 0.0103 | 0.0085 | 0.1263 | allowed |
| 4.598 | V1 (O p 62%, Sb s 19% and Sb p 11%) | C3 (Sb p 53% and O p 19%) | 0.1327, 0.0021, 0.0459 | 0.1602 | 0.0026 | 0.0554 | allowed |
| 4.628 | V4 (O p 63% and Sb s 17%) | C1 (Sb p 50% and O p 23%) | 0.0073, 0.0005, 0.0587 | 0.0089 | 0.0006 | 0.0713 | allowed |
| 4.731 | V2 (O p 64% and Sb s 20%) | C2 (Sb p 51% and O p 24%) | 0.0647, 0.0233, 0.0102 | 0.0804 | 0.0290 | 0.0126 | allowed |
| 4.758 | V1 (O p 62%, Sb s 19% and Sb p 11%) | C4 (Sb p 51% and O p 26%) | 0.0001, 0.0260, 0.0001 | 0.0001 | 0.0324 | 0.0001 | weak |
| 4.818 | V2 (O p 64% and Sb s 20%) | C3 (Sb p 53% and O p 19%) | 0.0353, 0.0298, 0.0035 | 0.0447 | 0.0377 | 0.0044 | weak |
| 4.867 | V3 (O p 60% and Sb s 22%) | C2 (Sb p 51% and O p 24%) | 0.1179, 0.0013, 0.0934 | 0.1506 | 0.0016 | 0.1193 | allowed |
| 4.934 | V5 (O p 69% and Sb s 15%) | C1 (Sb p 50% and O p 23%) | 0.0388, 0.0339, 0.0158 | 0.0502 | 0.0439 | 0.0205 | allowed |
| 4.955 | V3 (O p 60% and Sb s 22%) | C3 (Sb p 53% and O p 19%) | 0.0115, 0.0890, 0.0008 | 0.0149 | 0.1158 | 0.0010 | allowed |

At (0, 0, 0.333):

| ΔE (eV) | From | To | r² along x, y, z (Å²) | f along x | f along y | f along z | Kind |
| --- | --- | --- | --- | --- | --- | --- | --- |
| 4.251 | V1 (O p 64% and Sb s 20%) | C1 (Sb p 55% and O p 20%) | 0.0790, 0.0098, 0.0291 | 0.0882 | 0.0110 | 0.0325 | allowed |
| 4.321 | V1 (O p 64% and Sb s 20%) | C2 (Sb p 50% and O p 22%) | 0.0061, 0.2630, 0.0458 | 0.0069 | 0.2983 | 0.0520 | allowed |
| 4.499 | V1 (O p 64% and Sb s 20%) | C3 (Sb p 55% and O p 18%) | 0.0207, 0.0083, 0.0740 | 0.0245 | 0.0098 | 0.0874 | allowed |
| 4.555 | V2 (O p 61%, Sb s 20% and Sb p 11%) | C1 (Sb p 55% and O p 20%) | 0.0014, 0.0270, 0.0168 | 0.0017 | 0.0323 | 0.0201 | weak |
| 4.625 | V2 (O p 61%, Sb s 20% and Sb p 11%) | C2 (Sb p 50% and O p 22%) | 0.0689, 0.1395, 0.0018 | 0.0836 | 0.1694 | 0.0022 | allowed |
| 4.659 | V3 (O p 64% and Sb s 18%) | C1 (Sb p 55% and O p 20%) | 0.0940, 0.0072, 0.1138 | 0.1149 | 0.0088 | 0.1391 | allowed |
| 4.719 | V1 (O p 64% and Sb s 20%) | C4 (Sb p 54% and O p 19%) | 0.1126, 0.0967, 0.0591 | 0.1395 | 0.1198 | 0.0732 | allowed |
| 4.729 | V3 (O p 64% and Sb s 18%) | C2 (Sb p 50% and O p 22%) | 0.0387, 0.0050, 0.0622 | 0.0480 | 0.0062 | 0.0772 | allowed |
| 4.801 | V4 (O p 66% and Sb s 16%) | C1 (Sb p 55% and O p 20%) | 0.0533, 0.0178, 0.0985 | 0.0671 | 0.0224 | 0.1241 | allowed |
| 4.803 | V2 (O p 61%, Sb s 20% and Sb p 11%) | C3 (Sb p 55% and O p 18%) | 0.0406, 0.0258, 0.0177 | 0.0511 | 0.0325 | 0.0223 | allowed |
| 4.871 | V4 (O p 66% and Sb s 16%) | C2 (Sb p 50% and O p 22%) | 0.0265, 0.0002, 0.0230 | 0.0339 | 0.0003 | 0.0294 | weak |
| 4.907 | V3 (O p 64% and Sb s 18%) | C3 (Sb p 55% and O p 18%) | 0.0130, 0.0226, 0.0381 | 0.0167 | 0.0291 | 0.0491 | weak |

At (0.5, 0.333, 0.333):

| ΔE (eV) | From | To | r² along x, y, z (Å²) | f along x | f along y | f along z | Kind |
| --- | --- | --- | --- | --- | --- | --- | --- |
| 4.237 | V1 (O p 62% and Sb s 21%) | C1 (Sb p 48%, O p 24% and O s 11%) | 0.0298, 0.0201, 0.0012 | 0.0331 | 0.0224 | 0.0013 | weak |
| 4.402 | V2 (O p 61% and Sb s 21%) | C1 (Sb p 48%, O p 24% and O s 11%) | 0.0165, 0.0210, 0.0285 | 0.0191 | 0.0243 | 0.0330 | weak |
| 4.433 | V1 (O p 62% and Sb s 21%) | C2 (Sb p 50%, O p 22% and O s 11%) | 0.0839, 0.0101, 0.1130 | 0.0976 | 0.0118 | 0.1315 | allowed |
| 4.536 | V3 (O p 62% and Sb s 20%) | C1 (Sb p 48%, O p 24% and O s 11%) | 0.1867, 0.0028, 0.2889 | 0.2222 | 0.0033 | 0.3439 | allowed |
| 4.598 | V2 (O p 61% and Sb s 21%) | C2 (Sb p 50%, O p 22% and O s 11%) | 0.1370, 0.0857, 0.0262 | 0.1653 | 0.1034 | 0.0316 | allowed |
| 4.654 | V4 (O p 63% and Sb s 18%) | C1 (Sb p 48%, O p 24% and O s 11%) | 0.0001, 0.0002, 0.0081 | 0.0002 | 0.0003 | 0.0099 | weak |
| 4.731 | V3 (O p 62% and Sb s 20%) | C2 (Sb p 50%, O p 22% and O s 11%) | 0.0000, 0.0046, 0.1137 | 0.0001 | 0.0057 | 0.1412 | allowed |
| 4.743 | V1 (O p 62% and Sb s 21%) | C3 (Sb p 56% and O p 19%) | 0.0072, 0.0283, 0.0717 | 0.0090 | 0.0352 | 0.0892 | allowed |
| 4.849 | V4 (O p 63% and Sb s 18%) | C2 (Sb p 50%, O p 22% and O s 11%) | 0.0844, 0.0026, 0.0085 | 0.1075 | 0.0033 | 0.0108 | allowed |
| 4.883 | V1 (O p 62% and Sb s 21%) | C4 (Sb p 53% and O p 26%) | 0.0274, 0.0194, 0.0034 | 0.0351 | 0.0249 | 0.0043 | weak |
| 4.907 | V2 (O p 61% and Sb s 21%) | C3 (Sb p 56% and O p 19%) | 0.0774, 0.0041, 0.0184 | 0.0997 | 0.0053 | 0.0236 | allowed |
| 4.963 | V5 (O p 65%, Sb s 17% and Sb p 10%) | C1 (Sb p 48%, O p 24% and O s 11%) | 0.0753, 0.0189, 0.0208 | 0.0981 | 0.0246 | 0.0271 | allowed |

At Γ:

| ΔE (eV) | From | To | r² along x, y, z (Å²) | f along x | f along y | f along z | Kind |
| --- | --- | --- | --- | --- | --- | --- | --- |
| 4.247 | V1 (O p 64% and Sb s 21%) | C1 (Sb p 53% and O p 22%) | 0.0001, 0.0374, 0.0706 | 0.0001 | 0.0417 | 0.0788 | allowed |
| 4.362 | V1 (O p 64% and Sb s 21%) | C2 (Sb p 52% and O p 23%) | 0.0004, 0.2039, 0.1061 | 0.0004 | 0.2335 | 0.1215 | allowed |
| 4.485 | V1 (O p 64% and Sb s 21%) | C3 (Sb p 54% and O p 20%) | 0.0758, 0.0162, 0.0055 | 0.0893 | 0.0191 | 0.0065 | allowed |
| 4.504 | V2 (O p 59%, Sb s 21% and Sb p 12%) | C1 (Sb p 53% and O p 22%) | 0.0434, 0.0004, 0.0079 | 0.0513 | 0.0005 | 0.0093 | allowed |
| 4.612 | V3 (O p 65% and Sb s 19%) | C1 (Sb p 53% and O p 22%) | 0.0052, 0.0573, 0.2927 | 0.0062 | 0.0694 | 0.3543 | allowed |
| 4.619 | V2 (O p 59%, Sb s 21% and Sb p 12%) | C2 (Sb p 52% and O p 23%) | 0.0589, 0.0032, 0.0000 | 0.0714 | 0.0039 | 0.0000 | allowed |
| 4.727 | V3 (O p 65% and Sb s 19%) | C2 (Sb p 52% and O p 23%) | 0.0309, 0.0086, 0.1054 | 0.0383 | 0.0107 | 0.1307 | allowed |
| 4.742 | V2 (O p 59%, Sb s 21% and Sb p 12%) | C3 (Sb p 54% and O p 20%) | 0.0041, 0.0775, 0.0012 | 0.0051 | 0.0965 | 0.0014 | allowed |
| 4.746 | V1 (O p 64% and Sb s 21%) | C4 (Sb p 56% and O p 17%) | 0.0517, 0.1581, 0.0358 | 0.0644 | 0.1969 | 0.0447 | allowed |
| 4.838 | V4 (O p 63%, Sb s 17% and Sb p 11%) | C1 (Sb p 53% and O p 22%) | 0.0794, 0.0007, 0.0319 | 0.1008 | 0.0009 | 0.0405 | allowed |
| 4.850 | V3 (O p 65% and Sb s 19%) | C3 (Sb p 54% and O p 20%) | 0.0401, 0.0308, 0.0087 | 0.0510 | 0.0392 | 0.0111 | allowed |
| 4.954 | V4 (O p 63%, Sb s 17% and Sb p 11%) | C2 (Sb p 52% and O p 23%) | 0.0349, 0.0029, 0.0164 | 0.0454 | 0.0038 | 0.0214 | weak |

The lowest transition, at (0.5, 0, 0), goes from O p 62%, Sb s 19% and Sb p 11% to Sb p 50% and O p 23%. It is weak, with f = 0.014 along x. The lowest allowed one at the points listed lies 0.074 eV higher, at Γ.

#### The spectrum

These are rows of VASP's imaginary part, every 0.1 eV and then every 0.5, on the 4×3×3 mesh, from just under the gap, before any shift.

```
  frequency dependent IMAGINARY DIELECTRIC FUNCTION (independent particle, no local field effects) density-density
     E(ev)      X         Y         Z        XY        YZ        ZX
    3.900000    0.000000    0.000000    0.000000    0.000000    0.000000    0.000000
    4.000000    0.000000    0.000000    0.000000    0.000000    0.000000    0.000000
    4.100000    0.000000    0.000000    0.000000    0.000000    0.000000    0.000000
    4.200000    0.018597    0.007991    0.007273   -0.001776   -0.000038    0.000702
    4.300000    0.934465    0.419820    0.933302   -0.144294    0.059673    0.187781
    4.400000    0.511801    0.915167    1.034373    0.137624    0.460620    0.326194
    4.500000    1.476889    0.761067    1.984102   -0.158183    0.120911   -0.344989
    4.600000    3.348780    1.465057    4.776922   -0.136483    0.017191   -1.797763
    4.700000    1.654725    0.944892    2.783067   -0.227766    0.081919   -0.658486
    4.800000    1.905439    1.256452    1.388541   -0.688079   -0.087289    0.060653
    4.900000    2.381314    0.822173    1.495817   -0.665581    0.081387   -0.788264
    5.000000    1.922047    1.482543    1.113238   -0.864337   -0.205072   -0.180272
    5.100000    2.485311    2.460519    2.025629   -0.708221   -0.013624   -0.363854
    5.200000    3.826532    3.470708    2.863966   -0.616638   -0.275590   -0.122976
    5.300000    3.834129    2.056620    2.356984   -0.261804    0.261407   -0.035144
    5.400000    7.140664    5.729157    3.497403    0.068617    0.118856    0.095399
    5.500000    3.090800    3.357577    2.889630    1.014971    0.985915    0.616008
    5.600000    3.182015    2.695698    2.264240    0.368486    0.889527    0.466946
    5.700000    4.201454    3.196046    2.857034    0.500444    0.471764    0.098648
    5.800000    4.261821    2.822621    3.665587   -0.159156    0.198264    1.189209
    5.900000    4.016723    3.359939    3.649556    0.166671    0.592559    1.534073
    6.000000    3.306224    2.897495    3.078435    0.255815    0.878654    0.507945
    6.100000    3.143020    3.203560    3.254840    0.518974    0.195134    0.918362
    6.200000    4.097842    3.895272    4.376390    0.693072    0.304307    1.272090
    6.300000    2.937903    3.379916    3.339620    0.212628    0.622901    0.252675
    6.400000    3.537539    4.592533    3.516688    0.096759    0.783222    0.057317
    6.500000    3.348564    4.781721    3.671439    0.410687    0.637470    0.518180
    6.600000    3.426283    5.237796    3.619964    0.064565    0.594162    0.081244
    6.700000    4.115468    5.164699    4.051887    0.538118    0.327149    0.096519
    6.800000    4.049385    6.328145    4.245306    0.003137    0.680805   -0.221461
    6.900000    3.281341    5.421203    4.274309   -0.503591   -0.208486   -0.769065
    7.000000    3.464604    5.588947    4.139748   -0.189712   -0.707417   -0.477307
    7.100000    4.162634    5.211955    4.696040   -0.701439   -0.362619   -0.472658
    7.200000    3.505614    4.709060    4.282689   -0.384075   -0.435073   -0.331830
    7.300000    3.679785    4.574626    4.937279   -0.232783   -0.585207   -0.706341
    7.400000    3.658976    5.019706    5.086767    0.078384   -0.417013   -0.382654
    7.500000    3.178591    4.105112    4.642135   -0.066835   -0.484408   -0.040981
    7.600000    2.974366    4.419460    4.901778   -0.087797   -0.690879   -0.043612
    7.700000    3.057454    4.664614    4.455367   -0.278518   -0.529217    0.112375
    7.800000    3.562072    4.844398    4.932058   -0.127963   -0.381423   -0.051953
    7.900000    3.174446    4.332126    4.945120   -0.322216   -0.564432   -0.082172
    8.000000    3.262255    4.247006    4.279111   -0.164169   -0.479722   -0.149049
    8.100000    3.082632    3.844975    3.824445   -0.338963   -0.378600   -0.352576
    8.200000    2.874522    4.064164    4.027900   -0.362970   -0.328780   -0.018689
    8.300000    2.999232    4.058957    4.023972   -0.271741   -0.383185   -0.261665
    8.400000    2.802479    3.809792    3.635911   -0.356148   -0.296698   -0.128149
    8.500000    2.835291    4.015952    4.090807   -0.571132   -0.397680   -0.069407
    8.600000    3.385626    3.836190    3.761883   -0.362976    0.167802   -0.481270
    8.700000    3.337093    3.682359    3.964915    0.159319   -0.205704   -0.228299
    8.800000    3.229766    4.494132    3.589311   -0.025043   -0.338370   -0.196323
    8.900000    3.197827    3.590889    3.447775   -0.197180   -0.176334   -0.083135
    9.000000    2.872390    3.580493    3.410230   -0.052595    0.007176   -0.006428
    9.100000    3.098913    3.461627    3.388890   -0.250740    0.071230    0.039868
    9.200000    2.853666    3.210274    3.417792   -0.141982   -0.220547   -0.044003
    9.300000    2.715291    3.106711    3.598817   -0.165433   -0.366953   -0.128776
    9.400000    3.007123    3.120612    3.357747   -0.086891   -0.338355   -0.081583
    9.500000    2.672919    3.112996    3.111718   -0.241752    0.036119   -0.298864
    9.600000    2.914926    3.021822    3.300054   -0.116675   -0.297097   -0.235122
    9.700000    2.643268    2.855351    3.219111   -0.195019   -0.238837   -0.283755
    9.800000    2.822030    2.858689    2.925621   -0.183433   -0.289555   -0.329313
    9.900000    2.943172    3.326280    3.155171   -0.241212   -0.395510   -0.213086
   10.000000    2.868829    3.062339    2.895268   -0.086541   -0.386244   -0.006314
   10.100000    3.088811    3.077621    3.041351   -0.300974   -0.287711    0.056103
   10.200000    2.848851    2.932568    3.073584    0.029348   -0.432280   -0.021426
   10.300000    2.754617    2.812692    2.874995   -0.061656   -0.255773   -0.047300
   10.400000    2.561956    2.699161    2.736905   -0.040416   -0.142888   -0.079641
   10.500000    2.586632    2.521416    2.773100   -0.036759   -0.070530    0.095099
   10.600000    2.720180    2.838574    2.973593   -0.023399   -0.086597   -0.078610
   10.700000    2.492686    2.684387    2.798225    0.099643   -0.099198    0.012715
   10.800000    2.468948    2.858745    2.683433    0.073913    0.046406   -0.140677
   10.900000    2.300992    2.561009    2.556817   -0.023876   -0.097493   -0.029047
   11.000000    2.702351    2.621939    2.749702    0.075251   -0.206706    0.124535
   11.100000    2.505220    2.712934    2.591420    0.095099   -0.296061    0.056918
   11.200000    2.500771    2.713844    2.655066    0.223161   -0.143193    0.119539
   11.300000    2.293775    2.537241    2.563688    0.134314   -0.132648    0.190642
   11.400000    2.539610    2.471312    2.374670    0.149739   -0.165423    0.062071
   11.500000    2.401015    2.550502    2.723348    0.217673   -0.104628    0.173076
   11.600000    2.476424    2.501114    2.603302    0.157877   -0.146232    0.218581
   11.700000    2.286128    2.542940    2.359435    0.176336   -0.046109    0.208854
   11.800000    2.554484    2.613843    2.572462    0.187064   -0.162591    0.253299
   11.900000    2.588295    2.458464    2.479467    0.219851   -0.049973    0.051050
   12.000000    2.473257    2.415296    2.413839    0.256715    0.033311    0.167406
   12.100000    2.721073    2.644320    2.351049    0.402884   -0.017245    0.078074
   12.200000    2.605899    2.499751    2.468110    0.314078    0.050148    0.228718
   12.300000    2.397159    2.278473    2.041084    0.319512    0.004578    0.086192
   12.400000    2.638637    2.459351    2.140015    0.379995    0.087856    0.149476
   12.500000    2.341387    2.424596    2.188607    0.234035    0.166532    0.096459
   12.600000    2.621783    2.428821    2.293488    0.322032    0.067151    0.063727
   12.700000    2.407840    2.209609    2.194647    0.264812    0.091969    0.175873
   12.800000    2.282240    2.081605    2.094485    0.207169    0.170588    0.006181
   12.900000    2.385426    2.079629    2.070426    0.134904    0.167049    0.072692
   13.000000    2.518450    1.898375    1.953088    0.164466    0.098561    0.100679
   13.100000    2.254998    1.996857    1.942319    0.119620    0.145535    0.023674
   13.200000    2.267630    2.042653    1.943733    0.097553    0.139974    0.063438
   13.300000    2.182824    1.956916    2.043434    0.137253    0.230195   -0.043971
   13.400000    2.321760    1.919307    2.009137    0.185728    0.123497    0.016482
   13.500000    2.416750    2.084221    2.153914    0.190572    0.229048   -0.006974
   13.600000    2.374677    2.042175    2.246153    0.135546    0.237699   -0.090113
   13.700000    2.311997    2.070936    2.001652    0.095703    0.290389   -0.119197
   13.800000    2.152824    2.007105    1.899918    0.054073    0.201874   -0.010915
   13.900000    2.203003    2.040447    1.785644    0.083425    0.204995    0.031732
   14.000000    2.284284    2.006685    1.984177    0.156714    0.206194    0.020392
   14.100000    2.259184    1.903655    1.905197    0.124277    0.149410   -0.011756
   14.500000    1.965507    1.828486    1.809460    0.136714    0.145262    0.110836
   15.000000    1.825123    1.645308    1.785638   -0.060554    0.087672    0.092335
   15.500000    1.630541    1.686762    1.682872   -0.009360    0.057539   -0.065588
   16.000000    1.499075    1.729581    1.710189   -0.165505    0.043490   -0.026888
   16.500000    1.279371    1.605742    1.557350   -0.176908   -0.000423   -0.067137
   17.000000    1.395487    1.765106    1.624579   -0.195217   -0.016379   -0.043843
   17.500000    1.349558    1.652056    1.709449   -0.206818    0.009461   -0.077920
   18.000000    1.372753    1.642263    1.811814   -0.258498   -0.117818   -0.060383
   18.500000    1.305281    1.612982    1.654450   -0.192398   -0.043176   -0.064467
   19.000000    1.245683    1.496429    1.457124   -0.237706   -0.091801   -0.112260
   19.500000    1.244640    1.432914    1.490667   -0.226119   -0.090213   -0.099548
   20.000000    1.180248    1.321065    1.534969   -0.192602   -0.074560   -0.052007
   20.500000    1.093492    1.240938    1.402493   -0.126719   -0.059933   -0.053902
   21.000000    1.029281    1.096181    1.219630   -0.131049   -0.090699   -0.061441
   21.500000    1.022641    1.107435    1.079229   -0.062496   -0.084014   -0.042232
   22.000000    0.994169    0.974373    1.003149   -0.054469   -0.090555   -0.027290
   22.500000    0.853450    0.914162    0.917908   -0.058483   -0.055336   -0.038815
   23.000000    0.802120    0.750558    0.795724   -0.023504   -0.010370   -0.048793
```

Every transition under 30 eV was moved up by the 0.822 eV that brings the gap to HSE06's, with its dipole kept, and ε₁ was found again. That takes the mean static permittivity from 3.92 to 3.67, with principal values from 3.55 to 3.75.

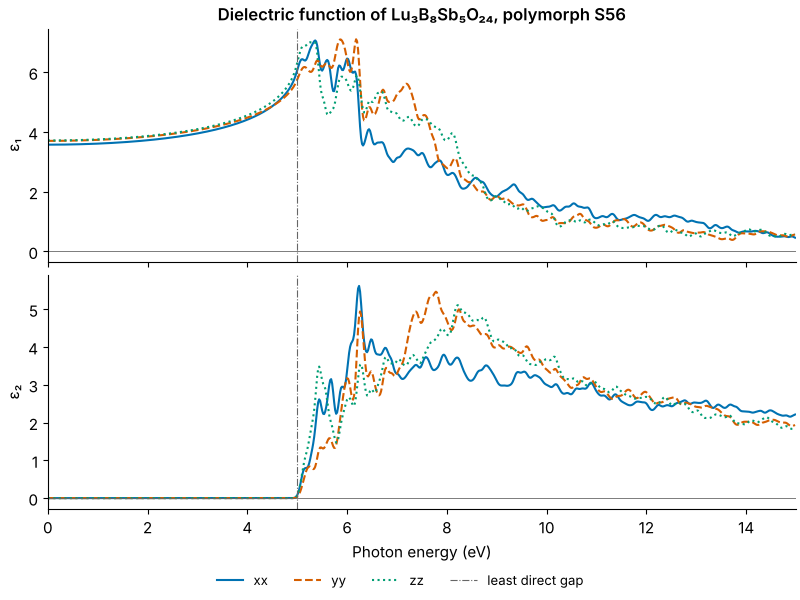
The real (top) and imaginary (bottom) diagonal parts of the dielectric tensor from independent transitions in r²SCAN+rVV10, moved up by 0.82 eV to HSE06's gap, smoothed by 0.05 eV.

The table gives the tensor that results, in the axes above, each value as a mean over 0.02 eV. The complex index is n + ik = √ε, the absorption coefficient is α = 4πk/λ, and the reflectance face on is |(√ε − 1)/(√ε + 1)|². In the table n, k and α are those of the mean of the tensor's diagonal, and R is the mean over its three principal polarisations.

| Energy (eV) | ε₁ xx | ε₁ yy | ε₁ zz | ε₁ xy | ε₁ xz | ε₁ yz | ε₂ xx | ε₂ yy | ε₂ zz | ε₂ xy | ε₂ xz | ε₂ yz | n | k | α (1/µm) | R (%) |
| --- | --- | --- | --- | --- | --- | --- | --- | --- | --- | --- | --- | --- | --- | --- | --- | --- |
| 0.0 | 3.58 | 3.70 | 3.72 | -0.07 | -0.03 | 0.02 | 0.00 | 0.00 | 0.00 | 0.00 | 0.00 | 0.00 | 1.915 | 0.000 | 0.00 | 9.8 |
| 0.5 | 3.58 | 3.71 | 3.73 | -0.07 | -0.03 | 0.02 | 0.00 | 0.00 | 0.00 | 0.00 | 0.00 | 0.00 | 1.917 | 0.000 | 0.00 | 9.9 |
| 1.0 | 3.61 | 3.74 | 3.75 | -0.07 | -0.03 | 0.02 | 0.00 | 0.00 | 0.00 | 0.00 | 0.00 | 0.00 | 1.924 | 0.000 | 0.00 | 10.0 |
| 1.5 | 3.66 | 3.78 | 3.80 | -0.07 | -0.03 | 0.02 | 0.00 | 0.00 | 0.00 | 0.00 | 0.00 | 0.00 | 1.935 | 0.000 | 0.00 | 10.2 |
| 2.0 | 3.72 | 3.85 | 3.87 | -0.07 | -0.03 | 0.02 | 0.00 | 0.00 | 0.00 | 0.00 | 0.00 | 0.00 | 1.953 | 0.000 | 0.00 | 10.4 |
| 2.5 | 3.82 | 3.94 | 3.96 | -0.08 | -0.03 | 0.03 | 0.00 | 0.00 | 0.00 | 0.00 | 0.00 | 0.00 | 1.977 | 0.000 | 0.00 | 10.8 |
| 3.0 | 3.95 | 4.06 | 4.10 | -0.08 | -0.04 | 0.03 | 0.00 | 0.00 | 0.00 | 0.00 | 0.00 | 0.00 | 2.009 | 0.000 | 0.00 | 11.2 |
| 3.5 | 4.14 | 4.24 | 4.28 | -0.09 | -0.04 | 0.04 | 0.00 | 0.00 | 0.00 | 0.00 | 0.00 | 0.00 | 2.054 | 0.000 | 0.00 | 11.9 |
| 4.0 | 4.41 | 4.48 | 4.56 | -0.10 | -0.06 | 0.06 | 0.00 | 0.00 | 0.00 | 0.00 | 0.00 | 0.00 | 2.117 | 0.000 | 0.00 | 12.8 |
| 4.1 | 4.48 | 4.54 | 4.63 | -0.11 | -0.06 | 0.06 | 0.00 | 0.00 | 0.00 | 0.00 | 0.00 | 0.00 | 2.133 | 0.000 | 0.00 | 13.1 |
| 4.2 | 4.56 | 4.61 | 4.71 | -0.11 | -0.06 | 0.06 | 0.00 | 0.00 | 0.00 | 0.00 | 0.00 | 0.00 | 2.151 | 0.000 | 0.00 | 13.3 |
| 4.3 | 4.65 | 4.69 | 4.80 | -0.12 | -0.07 | 0.07 | 0.00 | 0.00 | 0.00 | 0.00 | 0.00 | 0.00 | 2.170 | 0.000 | 0.00 | 13.6 |
| 4.4 | 4.75 | 4.77 | 4.90 | -0.12 | -0.07 | 0.08 | 0.00 | 0.00 | 0.00 | 0.00 | 0.00 | 0.00 | 2.192 | 0.000 | 0.00 | 13.9 |
| 4.5 | 4.86 | 4.86 | 5.01 | -0.13 | -0.08 | 0.08 | 0.00 | 0.00 | 0.00 | 0.00 | 0.00 | 0.00 | 2.216 | 0.000 | 0.00 | 14.3 |
| 4.6 | 4.99 | 4.97 | 5.15 | -0.14 | -0.09 | 0.09 | 0.00 | 0.00 | 0.00 | 0.00 | 0.00 | 0.00 | 2.244 | 0.000 | 0.00 | 14.7 |
| 4.7 | 5.15 | 5.10 | 5.31 | -0.15 | -0.10 | 0.11 | 0.00 | 0.00 | 0.00 | 0.00 | 0.00 | 0.00 | 2.277 | 0.000 | 0.00 | 15.2 |
| 4.8 | 5.34 | 5.24 | 5.51 | -0.16 | -0.12 | 0.12 | 0.00 | 0.00 | 0.00 | 0.00 | 0.00 | 0.00 | 2.316 | 0.000 | 0.00 | 15.7 |
| 4.9 | 5.60 | 5.44 | 5.79 | -0.18 | -0.13 | 0.15 | 0.00 | 0.00 | 0.00 | 0.00 | 0.00 | 0.00 | 2.368 | 0.000 | 0.00 | 16.5 |
| 5.0 | 6.02 | 5.72 | 6.24 | -0.21 | -0.15 | 0.19 | 0.00 | 0.00 | 0.00 | 0.00 | 0.00 | 0.00 | 2.448 | 0.000 | 0.01 | 17.6 |
| 5.1 | 6.64 | 6.17 | 7.02 | -0.25 | -0.12 | 0.25 | 0.71 | 0.32 | 0.73 | -0.12 | 0.14 | 0.08 | 2.573 | 0.114 | 5.90 | 19.5 |
| 5.2 | 6.31 | 6.15 | 6.79 | -0.14 | -0.35 | 0.32 | 0.48 | 0.91 | 0.94 | 0.11 | 0.17 | 0.44 | 2.537 | 0.153 | 8.04 | 19.0 |
| 5.3 | 6.84 | 5.93 | 6.67 | -0.54 | -1.29 | -0.12 | 1.46 | 0.85 | 2.34 | 0.01 | -0.10 | 0.21 | 2.564 | 0.302 | 16.20 | 19.7 |
| 5.4 | 7.61 | 6.77 | 7.67 | -0.46 | -0.73 | 0.01 | 2.43 | 0.89 | 3.51 | -0.09 | -1.74 | 0.03 | 2.743 | 0.415 | 22.71 | 22.8 |
| 5.5 | 5.67 | 5.89 | 5.37 | -0.65 | 0.35 | -0.03 | 1.46 | 1.00 | 1.56 | -0.20 | -0.36 | 0.12 | 2.392 | 0.280 | 15.62 | 17.4 |
| 5.6 | 6.13 | 6.16 | 3.68 | -0.71 | 0.77 | 0.05 | 2.18 | 1.30 | 2.33 | -0.64 | -0.46 | 0.00 | 2.344 | 0.413 | 23.42 | 17.7 |
| 5.7 | 4.41 | 5.59 | 4.43 | 0.51 | 0.56 | -0.02 | 3.71 | 1.33 | 2.26 | -1.23 | -1.20 | 0.17 | 2.258 | 0.539 | 31.13 | 18.7 |
| 5.8 | 6.15 | 6.93 | 5.34 | -0.13 | 0.59 | 0.10 | 1.65 | 1.29 | 1.11 | -0.63 | -0.24 | -0.18 | 2.493 | 0.271 | 15.96 | 18.8 |
| 5.9 | 5.25 | 6.92 | 5.56 | 0.63 | 1.12 | 0.27 | 3.29 | 2.49 | 2.19 | -1.00 | -0.78 | 0.00 | 2.489 | 0.533 | 31.89 | 20.8 |
| 6.0 | 6.91 | 6.43 | 5.81 | 0.68 | 0.73 | 0.30 | 3.34 | 3.56 | 2.82 | -0.77 | -0.14 | -0.24 | 2.602 | 0.623 | 37.88 | 22.3 |
| 6.1 | 5.48 | 5.66 | 5.24 | 1.13 | 0.92 | 0.38 | 4.44 | 2.64 | 2.63 | -0.46 | -0.03 | 0.50 | 2.429 | 0.666 | 41.19 | 20.7 |
| 6.2 | 7.21 | 8.59 | 6.54 | 1.15 | 1.07 | 0.84 | 5.88 | 4.35 | 2.86 | -0.29 | 0.02 | 0.07 | 2.835 | 0.770 | 48.38 | 25.9 |
| 6.3 | 2.86 | 3.87 | 4.43 | 0.88 | 0.56 | 0.34 | 4.26 | 4.91 | 3.80 | 0.79 | 1.15 | 1.42 | 2.170 | 0.996 | 63.57 | 21.1 |
| 6.4 | 3.65 | 4.56 | 4.75 | -0.13 | 0.39 | 0.14 | 3.13 | 2.48 | 2.09 | 0.43 | 0.52 | 0.77 | 2.161 | 0.594 | 38.55 | 16.6 |
| 6.5 | 3.34 | 4.35 | 4.66 | -0.55 | 0.27 | -0.51 | 4.81 | 3.75 | 3.35 | 0.97 | 0.24 | 0.80 | 2.218 | 0.895 | 58.99 | 21.2 |
| 6.6 | 4.06 | 4.87 | 5.74 | -0.08 | 1.01 | -0.05 | 4.19 | 3.07 | 3.39 | -0.32 | 1.01 | 0.03 | 2.339 | 0.759 | 50.77 | 20.0 |
| 6.7 | 3.95 | 5.84 | 5.68 | 0.51 | 0.84 | 0.36 | 4.06 | 2.87 | 3.56 | -0.05 | 1.18 | 0.46 | 2.386 | 0.733 | 49.76 | 20.4 |
| 6.8 | 2.75 | 4.57 | 4.25 | -0.32 | -0.80 | -0.45 | 4.52 | 3.87 | 4.20 | 0.93 | 1.44 | 1.52 | 2.186 | 0.960 | 66.16 | 21.9 |
| 6.9 | 2.55 | 4.91 | 4.45 | -0.21 | -0.78 | -0.67 | 4.54 | 4.03 | 4.26 | 0.65 | 1.83 | 0.37 | 2.214 | 0.966 | 67.54 | 22.3 |
| 7.0 | 3.66 | 5.74 | 5.08 | -0.13 | -0.45 | -0.23 | 3.63 | 3.38 | 3.96 | 0.48 | 0.99 | 0.30 | 2.332 | 0.784 | 55.59 | 20.8 |
| 7.1 | 3.30 | 5.36 | 4.33 | -0.23 | -0.91 | -0.50 | 3.00 | 3.29 | 3.56 | 0.15 | 0.68 | 0.85 | 2.210 | 0.742 | 53.42 | 19.3 |
| 7.2 | 3.65 | 5.91 | 4.55 | -0.45 | -1.02 | -0.38 | 3.22 | 4.10 | 3.52 | 0.18 | 0.26 | 0.70 | 2.306 | 0.784 | 57.21 | 20.5 |
| 7.3 | 3.52 | 5.43 | 4.43 | -0.15 | -0.35 | -0.77 | 3.67 | 5.26 | 4.48 | 0.53 | 0.73 | 1.09 | 2.321 | 0.963 | 71.26 | 22.5 |
| 7.4 | 3.13 | 4.57 | 4.10 | -0.53 | -1.01 | -0.67 | 3.76 | 5.46 | 3.87 | 0.03 | 0.16 | 0.52 | 2.215 | 0.985 | 73.86 | 22.1 |
| 7.5 | 3.68 | 4.94 | 4.71 | -0.08 | -0.65 | -0.83 | 3.27 | 4.40 | 3.48 | 0.38 | -0.20 | 0.19 | 2.262 | 0.822 | 62.49 | 20.1 |
| 7.6 | 3.11 | 5.11 | 4.57 | -0.52 | -0.60 | -0.55 | 3.74 | 4.80 | 3.66 | -0.35 | -0.46 | 0.17 | 2.254 | 0.902 | 69.48 | 20.9 |
| 7.7 | 2.78 | 3.85 | 4.24 | -0.59 | -0.66 | -1.29 | 3.29 | 5.16 | 4.10 | -0.26 | -0.60 | 0.05 | 2.140 | 0.978 | 76.31 | 21.0 |
| 7.8 | 2.96 | 3.30 | 4.09 | -0.48 | -0.20 | -1.06 | 3.56 | 6.39 | 4.37 | -0.17 | -0.44 | -0.48 | 2.160 | 1.105 | 87.35 | 22.7 |
| 7.9 | 3.19 | 3.20 | 3.86 | -0.51 | -0.19 | -0.62 | 3.98 | 5.10 | 4.86 | -0.69 | -0.44 | -0.36 | 2.143 | 1.085 | 86.84 | 22.3 |
| 8.0 | 2.50 | 2.85 | 3.74 | 0.11 | -0.22 | -0.73 | 3.57 | 4.87 | 4.42 | -0.42 | -0.29 | -0.38 | 2.035 | 1.054 | 85.43 | 21.1 |
| 8.1 | 2.77 | 3.07 | 4.33 | 0.10 | -0.30 | -0.73 | 3.39 | 4.28 | 4.34 | -0.24 | -0.44 | -0.39 | 2.079 | 0.963 | 79.05 | 20.1 |
| 8.2 | 2.44 | 3.29 | 3.48 | 0.08 | 0.26 | -0.40 | 3.74 | 4.84 | 5.31 | 0.09 | -0.64 | -0.49 | 2.077 | 1.115 | 92.66 | 22.2 |
| 8.3 | 1.97 | 2.11 | 2.98 | -0.12 | 0.48 | -0.58 | 3.42 | 4.45 | 4.97 | -0.18 | -0.21 | -0.37 | 1.902 | 1.125 | 94.65 | 21.5 |
| 8.4 | 2.02 | 2.14 | 2.74 | -0.07 | 0.26 | -0.37 | 3.21 | 4.74 | 4.90 | -0.22 | -0.03 | -0.67 | 1.893 | 1.132 | 96.36 | 21.3 |
| 8.5 | 2.33 | 2.43 | 2.46 | -0.26 | -0.04 | -0.10 | 3.08 | 4.62 | 4.66 | -0.14 | 0.22 | -0.53 | 1.894 | 1.088 | 93.71 | 20.5 |
| 8.6 | 2.60 | 2.17 | 2.46 | -0.15 | -0.13 | -0.24 | 3.24 | 4.42 | 4.78 | -0.20 | -0.05 | -0.33 | 1.898 | 1.093 | 95.25 | 20.8 |
| 8.7 | 2.29 | 2.12 | 2.51 | -0.07 | -0.17 | -0.33 | 3.19 | 4.31 | 4.73 | -0.38 | -0.13 | -0.45 | 1.869 | 1.090 | 96.11 | 20.4 |
| 8.8 | 1.91 | 1.80 | 1.58 | -0.04 | -0.02 | -0.01 | 3.48 | 4.30 | 4.50 | -0.20 | -0.24 | -0.62 | 1.763 | 1.160 | 103.44 | 21.3 |
| 8.9 | 1.78 | 1.63 | 1.50 | -0.16 | -0.07 | -0.07 | 3.31 | 3.94 | 4.05 | -0.31 | -0.33 | -0.33 | 1.695 | 1.111 | 100.24 | 20.1 |
| 9.0 | 1.70 | 1.95 | 1.82 | 0.05 | 0.01 | 0.00 | 3.06 | 3.95 | 4.19 | -0.45 | 0.04 | -0.31 | 1.729 | 1.080 | 98.52 | 19.5 |
| 9.1 | 1.98 | 1.67 | 1.61 | 0.02 | -0.11 | 0.02 | 2.81 | 3.76 | 3.89 | -0.25 | -0.15 | -0.31 | 1.682 | 1.037 | 95.60 | 18.5 |
| 9.2 | 2.04 | 1.74 | 1.32 | 0.02 | 0.09 | 0.04 | 2.98 | 4.21 | 4.20 | -0.39 | -0.23 | -0.31 | 1.712 | 1.109 | 103.39 | 20.1 |
| 9.3 | 2.06 | 1.56 | 1.65 | 0.03 | -0.10 | 0.01 | 2.95 | 4.02 | 4.02 | -0.44 | -0.05 | -0.36 | 1.706 | 1.073 | 101.18 | 19.4 |
| 9.4 | 2.05 | 1.51 | 1.31 | 0.19 | -0.15 | 0.35 | 3.54 | 3.89 | 3.93 | -0.26 | -0.40 | 0.07 | 1.694 | 1.119 | 106.57 | 20.5 |
| 9.5 | 2.05 | 1.56 | 1.63 | 0.30 | 0.16 | -0.04 | 3.47 | 3.92 | 4.11 | 0.16 | -0.25 | -0.21 | 1.725 | 1.111 | 106.94 | 20.4 |
| 9.6 | 1.59 | 1.50 | 1.29 | -0.05 | 0.08 | -0.11 | 3.44 | 4.38 | 3.64 | 0.07 | -0.22 | -0.11 | 1.666 | 1.146 | 111.55 | 20.8 |
| 9.7 | 1.79 | 1.04 | 1.38 | 0.14 | 0.14 | -0.09 | 3.19 | 3.85 | 3.55 | -0.31 | -0.11 | -0.06 | 1.613 | 1.095 | 107.65 | 19.7 |
| 9.8 | 1.43 | 1.27 | 1.49 | -0.03 | 0.10 | 0.04 | 3.20 | 3.57 | 3.37 | -0.04 | -0.07 | 0.05 | 1.590 | 1.063 | 105.61 | 18.9 |
| 9.9 | 1.44 | 0.91 | 1.33 | 0.00 | 0.09 | -0.25 | 3.23 | 3.70 | 3.69 | -0.23 | 0.05 | 0.06 | 1.577 | 1.122 | 112.61 | 20.2 |
| 10.0 | 1.44 | 0.98 | 1.16 | 0.11 | -0.06 | -0.24 | 2.98 | 3.59 | 3.85 | -0.19 | -0.04 | -0.26 | 1.560 | 1.114 | 112.86 | 19.9 |
| 10.1 | 1.47 | 1.13 | 1.38 | 0.07 | -0.11 | -0.22 | 2.92 | 3.28 | 3.70 | -0.20 | -0.04 | -0.31 | 1.563 | 1.057 | 108.19 | 18.6 |
| 10.2 | 1.32 | 0.68 | 0.60 | 0.08 | -0.05 | 0.05 | 3.09 | 3.48 | 3.62 | -0.15 | -0.03 | -0.42 | 1.479 | 1.148 | 118.67 | 20.7 |
| 10.3 | 1.39 | 0.95 | 0.79 | 0.15 | -0.02 | 0.16 | 2.86 | 3.36 | 3.37 | -0.29 | -0.30 | -0.11 | 1.484 | 1.076 | 112.35 | 19.0 |
| 10.4 | 1.58 | 0.93 | 1.10 | 0.18 | 0.02 | -0.15 | 2.79 | 2.97 | 3.13 | -0.21 | -0.21 | -0.25 | 1.484 | 0.997 | 105.13 | 17.2 |
| 10.5 | 1.58 | 1.15 | 1.19 | 0.11 | -0.02 | 0.00 | 2.56 | 2.74 | 3.01 | -0.22 | -0.15 | -0.22 | 1.478 | 0.937 | 99.70 | 15.8 |
| 10.6 | 1.44 | 1.06 | 0.81 | 0.13 | 0.09 | -0.09 | 3.15 | 3.16 | 3.18 | -0.21 | -0.21 | -0.19 | 1.492 | 1.060 | 113.86 | 18.6 |
| 10.7 | 1.56 | 1.36 | 1.10 | 0.12 | 0.08 | 0.01 | 2.98 | 3.44 | 3.30 | -0.27 | -0.05 | -0.50 | 1.557 | 1.041 | 112.86 | 18.2 |
| 10.8 | 1.52 | 1.02 | 1.00 | 0.27 | 0.35 | -0.05 | 2.70 | 2.98 | 2.81 | -0.16 | -0.08 | -0.21 | 1.457 | 0.971 | 106.31 | 16.8 |
| 10.9 | 1.22 | 0.77 | 1.04 | 0.14 | 0.21 | 0.15 | 3.24 | 3.23 | 3.05 | -0.17 | 0.04 | -0.33 | 1.473 | 1.078 | 119.10 | 19.1 |
| 11.0 | 1.18 | 0.80 | 0.91 | 0.34 | 0.01 | 0.09 | 2.82 | 2.95 | 3.06 | 0.00 | 0.05 | -0.34 | 1.426 | 1.033 | 115.21 | 18.1 |
| 11.1 | 1.26 | 0.95 | 0.94 | 0.23 | 0.15 | 0.19 | 2.65 | 2.76 | 2.82 | -0.05 | -0.11 | -0.29 | 1.412 | 0.972 | 109.32 | 16.6 |
| 11.2 | 1.05 | 0.73 | 0.77 | 0.23 | 0.12 | 0.25 | 2.78 | 2.93 | 2.90 | -0.02 | -0.11 | -0.20 | 1.387 | 1.035 | 117.53 | 18.2 |
| 11.3 | 1.27 | 0.87 | 0.97 | 0.26 | 0.17 | 0.23 | 2.68 | 2.67 | 2.83 | -0.03 | 0.10 | -0.08 | 1.406 | 0.969 | 110.94 | 16.6 |
| 11.4 | 1.01 | 1.10 | 0.77 | 0.26 | 0.08 | 0.22 | 2.84 | 2.75 | 3.07 | -0.02 | -0.08 | -0.13 | 1.415 | 1.020 | 117.90 | 17.8 |
| 11.5 | 1.08 | 1.08 | 0.82 | 0.35 | 0.21 | 0.20 | 2.60 | 2.72 | 2.92 | 0.01 | -0.10 | -0.13 | 1.399 | 0.981 | 114.37 | 17.0 |
| 11.6 | 1.10 | 1.06 | 0.81 | 0.19 | 0.02 | 0.10 | 2.53 | 2.97 | 2.73 | 0.14 | -0.05 | 0.09 | 1.397 | 0.981 | 115.38 | 16.7 |
| 11.7 | 1.14 | 0.71 | 0.72 | 0.12 | 0.28 | 0.03 | 2.50 | 2.88 | 2.70 | 0.04 | -0.07 | -0.15 | 1.357 | 0.992 | 117.67 | 17.2 |
| 11.8 | 1.22 | 0.90 | 0.90 | 0.30 | 0.19 | -0.02 | 2.66 | 2.58 | 2.68 | -0.02 | 0.15 | -0.21 | 1.384 | 0.953 | 114.02 | 16.2 |
| 11.9 | 1.11 | 0.92 | 0.79 | 0.30 | 0.19 | 0.09 | 2.64 | 2.80 | 2.72 | 0.06 | 0.04 | -0.27 | 1.382 | 0.984 | 118.69 | 17.0 |
| 12.0 | 0.99 | 0.69 | 0.78 | 0.26 | 0.14 | 0.21 | 2.72 | 2.99 | 2.87 | 0.21 | 0.17 | -0.15 | 1.377 | 1.038 | 126.24 | 18.3 |
| 12.1 | 1.11 | 0.65 | 0.69 | 0.09 | 0.14 | 0.14 | 2.32 | 2.67 | 2.72 | 0.17 | 0.18 | -0.14 | 1.325 | 0.970 | 118.94 | 16.5 |
| 12.2 | 1.34 | 0.89 | 0.76 | 0.24 | 0.10 | 0.17 | 2.43 | 2.37 | 2.46 | 0.08 | 0.05 | -0.18 | 1.344 | 0.901 | 111.35 | 15.0 |
| 12.3 | 1.10 | 0.83 | 0.95 | 0.24 | 0.16 | 0.31 | 2.25 | 2.31 | 2.47 | 0.13 | 0.17 | -0.16 | 1.321 | 0.886 | 110.43 | 14.7 |
| 12.4 | 1.18 | 0.82 | 0.62 | 0.15 | 0.13 | 0.22 | 2.49 | 2.60 | 2.72 | 0.15 | 0.21 | -0.12 | 1.345 | 0.967 | 121.54 | 16.6 |
| 12.5 | 1.07 | 0.74 | 0.62 | 0.11 | 0.11 | 0.32 | 2.37 | 2.56 | 2.34 | 0.19 | 0.14 | -0.11 | 1.297 | 0.933 | 118.25 | 15.9 |
| 12.6 | 1.17 | 0.62 | 0.74 | 0.21 | -0.03 | 0.28 | 2.62 | 2.73 | 2.60 | 0.13 | 0.28 | -0.19 | 1.346 | 0.985 | 125.77 | 17.0 |
| 12.7 | 1.15 | 0.68 | 0.60 | 0.17 | -0.08 | 0.30 | 2.59 | 2.45 | 2.51 | 0.22 | 0.09 | -0.06 | 1.314 | 0.957 | 123.24 | 16.5 |
| 12.8 | 0.93 | 0.59 | 0.49 | 0.09 | 0.05 | 0.26 | 2.75 | 2.74 | 2.75 | 0.30 | 0.17 | 0.06 | 1.322 | 1.038 | 134.68 | 18.4 |
| 12.9 | 1.16 | 0.70 | 0.59 | 0.17 | -0.01 | 0.27 | 2.49 | 2.54 | 2.27 | 0.33 | 0.10 | -0.01 | 1.301 | 0.936 | 122.43 | 16.0 |
| 13.0 | 1.02 | 0.73 | 0.72 | 0.05 | 0.02 | 0.28 | 2.51 | 2.38 | 2.33 | 0.30 | 0.20 | 0.06 | 1.297 | 0.927 | 122.20 | 15.6 |
| 13.1 | 0.92 | 0.58 | 0.40 | 0.02 | -0.10 | 0.23 | 2.57 | 2.37 | 2.21 | 0.35 | 0.14 | 0.04 | 1.246 | 0.956 | 126.99 | 16.6 |
| 13.2 | 0.88 | 0.60 | 0.64 | -0.06 | -0.03 | 0.27 | 2.72 | 2.61 | 2.25 | 0.38 | 0.16 | 0.09 | 1.290 | 0.979 | 130.97 | 16.9 |
| 13.3 | 0.74 | 0.56 | 0.75 | -0.03 | -0.05 | 0.26 | 2.47 | 2.47 | 2.15 | 0.20 | 0.07 | 0.10 | 1.254 | 0.943 | 127.08 | 16.1 |
| 13.4 | 0.98 | 0.52 | 0.69 | -0.04 | -0.11 | 0.15 | 2.54 | 2.31 | 2.25 | 0.32 | 0.08 | 0.11 | 1.266 | 0.935 | 126.94 | 15.8 |
| 13.5 | 0.77 | 0.39 | 0.63 | -0.18 | -0.03 | 0.23 | 2.43 | 2.25 | 2.21 | 0.30 | 0.15 | 0.07 | 1.219 | 0.942 | 128.87 | 16.2 |
| 13.6 | 0.82 | 0.43 | 0.66 | -0.16 | -0.17 | 0.24 | 2.38 | 2.15 | 2.11 | 0.22 | 0.05 | 0.15 | 1.213 | 0.914 | 125.99 | 15.7 |
| 13.7 | 0.61 | 0.32 | 0.43 | -0.26 | -0.10 | 0.11 | 2.55 | 2.18 | 2.26 | 0.18 | 0.13 | 0.19 | 1.189 | 0.980 | 136.11 | 17.5 |
| 13.8 | 0.70 | 0.48 | 0.59 | -0.14 | -0.04 | 0.11 | 2.55 | 1.91 | 1.95 | 0.12 | 0.05 | 0.13 | 1.184 | 0.902 | 126.20 | 15.2 |
| 13.9 | 0.68 | 0.62 | 0.61 | -0.14 | -0.06 | 0.16 | 2.23 | 2.02 | 1.98 | 0.12 | 0.00 | 0.15 | 1.184 | 0.876 | 123.36 | 14.6 |
| 14.0 | 0.65 | 0.58 | 0.71 | -0.12 | -0.07 | 0.16 | 2.23 | 2.00 | 1.88 | 0.08 | 0.05 | 0.12 | 1.178 | 0.863 | 122.52 | 14.2 |
| 14.1 | 0.56 | 0.53 | 0.64 | -0.07 | -0.16 | 0.17 | 2.24 | 2.02 | 2.11 | 0.16 | 0.02 | 0.22 | 1.179 | 0.901 | 128.75 | 15.3 |
| 14.2 | 0.66 | 0.55 | 0.65 | -0.13 | -0.11 | 0.08 | 2.37 | 1.92 | 2.02 | 0.20 | 0.05 | 0.15 | 1.186 | 0.886 | 127.54 | 14.7 |
| 14.3 | 0.67 | 0.74 | 0.78 | -0.14 | -0.13 | 0.13 | 2.47 | 2.08 | 2.12 | 0.17 | 0.01 | 0.23 | 1.240 | 0.897 | 130.06 | 14.9 |
| 14.4 | 0.76 | 0.71 | 0.72 | -0.21 | -0.11 | 0.16 | 2.28 | 2.04 | 2.26 | 0.17 | -0.11 | 0.22 | 1.233 | 0.888 | 129.66 | 14.7 |
| 14.5 | 0.54 | 0.62 | 0.52 | -0.24 | -0.03 | 0.07 | 2.36 | 2.09 | 1.98 | 0.13 | -0.10 | 0.27 | 1.178 | 0.909 | 133.61 | 15.4 |
| 14.6 | 0.45 | 0.50 | 0.47 | -0.15 | 0.02 | -0.06 | 2.27 | 2.09 | 2.05 | 0.06 | 0.01 | 0.26 | 1.153 | 0.927 | 137.12 | 16.0 |
| 14.7 | 0.47 | 0.55 | 0.50 | -0.10 | 0.05 | -0.05 | 2.23 | 2.06 | 1.85 | 0.05 | -0.01 | 0.22 | 1.143 | 0.895 | 133.40 | 15.2 |
| 14.8 | 0.55 | 0.50 | 0.62 | -0.14 | 0.00 | -0.06 | 2.29 | 2.09 | 1.97 | 0.16 | 0.01 | 0.23 | 1.170 | 0.903 | 135.52 | 15.2 |
| 14.9 | 0.59 | 0.54 | 0.59 | -0.19 | 0.02 | -0.04 | 2.07 | 1.81 | 1.77 | 0.16 | 0.02 | 0.14 | 1.127 | 0.836 | 126.22 | 13.7 |
| 15.0 | 0.42 | 0.54 | 0.59 | -0.22 | 0.01 | -0.09 | 2.17 | 1.97 | 1.82 | 0.04 | 0.03 | 0.13 | 1.133 | 0.876 | 133.11 | 14.8 |
| 15.5 | 0.34 | 0.53 | 0.65 | -0.19 | -0.06 | -0.07 | 2.01 | 1.95 | 1.90 | 0.13 | 0.12 | 0.11 | 1.124 | 0.869 | 136.54 | 14.7 |
| 16.0 | 0.10 | 0.62 | 0.57 | -0.22 | -0.21 | -0.11 | 1.91 | 1.80 | 1.76 | 0.02 | 0.02 | 0.10 | 1.074 | 0.848 | 137.56 | 14.9 |
| 16.5 | 0.08 | 0.50 | 0.45 | -0.30 | -0.13 | -0.16 | 1.60 | 1.71 | 1.79 | -0.06 | -0.01 | 0.06 | 1.019 | 0.834 | 139.49 | 15.4 |
| 17.0 | 0.18 | 0.53 | 0.58 | -0.25 | -0.16 | -0.16 | 1.43 | 1.69 | 1.61 | -0.09 | -0.09 | 0.09 | 1.016 | 0.776 | 133.65 | 13.7 |
| 17.5 | 0.40 | 0.49 | 0.61 | -0.16 | -0.05 | -0.12 | 1.36 | 1.80 | 1.72 | -0.14 | -0.09 | -0.02 | 1.049 | 0.775 | 137.50 | 12.8 |
| 18.0 | 0.29 | 0.38 | 0.51 | -0.15 | -0.09 | -0.12 | 1.43 | 1.77 | 1.70 | -0.21 | -0.11 | -0.08 | 1.018 | 0.803 | 146.50 | 14.1 |
| 18.5 | 0.32 | 0.30 | 0.46 | -0.05 | -0.09 | -0.10 | 1.38 | 1.59 | 1.66 | -0.23 | -0.05 | -0.07 | 0.985 | 0.782 | 146.58 | 13.6 |
| 19.0 | 0.24 | 0.19 | 0.31 | 0.03 | -0.07 | -0.09 | 1.32 | 1.60 | 1.65 | -0.23 | -0.13 | -0.09 | 0.946 | 0.806 | 155.23 | 14.8 |
| 19.5 | 0.35 | 0.23 | 0.19 | -0.03 | -0.05 | -0.05 | 1.32 | 1.66 | 1.67 | -0.24 | -0.07 | -0.13 | 0.956 | 0.810 | 160.04 | 14.7 |
| 20.0 | 0.27 | 0.11 | 0.19 | -0.01 | 0.00 | 0.01 | 1.32 | 1.61 | 1.61 | -0.21 | -0.12 | -0.09 | 0.927 | 0.816 | 165.32 | 15.3 |
| 20.5 | 0.18 | 0.08 | 0.14 | 0.05 | 0.08 | 0.01 | 1.25 | 1.46 | 1.40 | -0.17 | -0.14 | -0.03 | 0.869 | 0.789 | 163.91 | 15.4 |
| 21.0 | 0.11 | 0.01 | -0.04 | 0.08 | 0.04 | 0.02 | 1.14 | 1.32 | 1.50 | -0.14 | -0.04 | -0.11 | 0.821 | 0.805 | 171.32 | 17.1 |
| 21.5 | 0.14 | -0.06 | -0.09 | 0.13 | 0.07 | 0.01 | 1.08 | 1.19 | 1.35 | -0.15 | -0.02 | -0.04 | 0.774 | 0.777 | 169.37 | 17.3 |
| 22.0 | 0.11 | -0.02 | -0.12 | 0.08 | 0.05 | -0.02 | 1.11 | 1.14 | 1.21 | -0.13 | -0.04 | -0.04 | 0.755 | 0.762 | 169.89 | 17.4 |
| 22.5 | 0.07 | -0.09 | -0.09 | 0.11 | 0.07 | 0.00 | 0.99 | 1.04 | 1.09 | -0.10 | -0.04 | -0.07 | 0.709 | 0.733 | 167.09 | 17.9 |
| 23.0 | 0.01 | -0.06 | -0.14 | 0.10 | 0.02 | 0.06 | 0.87 | 0.93 | 0.96 | -0.05 | -0.05 | -0.06 | 0.655 | 0.702 | 163.60 | 18.8 |
| 23.5 | -0.02 | -0.12 | -0.15 | 0.13 | 0.04 | 0.08 | 0.80 | 0.83 | 0.88 | -0.02 | -0.02 | -0.04 | 0.613 | 0.685 | 163.21 | 20.2 |
| 24.0 | 0.01 | -0.05 | -0.09 | 0.07 | 0.02 | 0.03 | 0.72 | 0.79 | 0.85 | -0.02 | 0.00 | -0.04 | 0.608 | 0.644 | 156.74 | 18.9 |

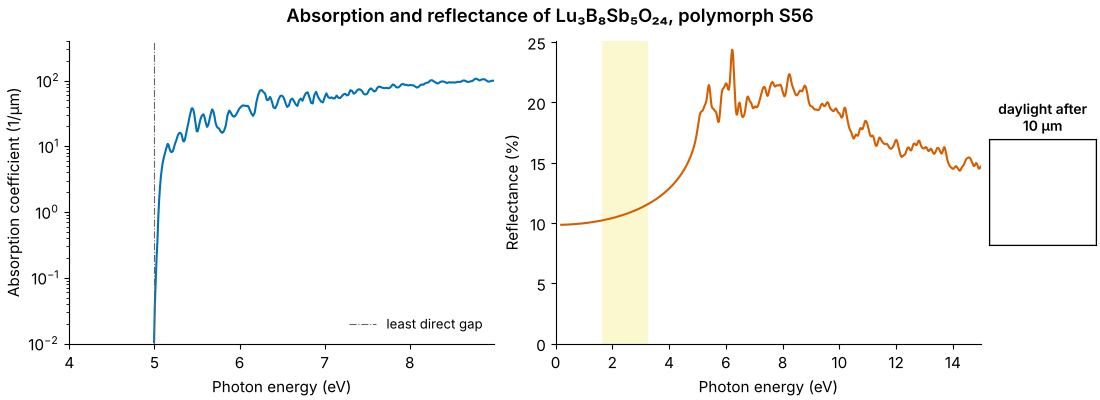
The absorption coefficient of the mean permittivity (left), and the reflectance face on as a mean over polarisations, smoothed by 0.05 eV (middle), moved up by 0.82 eV to HSE06's gap. Yellow marks the visible range. The square is the colour of daylight after 10 µm of the crystal, with no loss to reflection.

Daylight that has passed 10 µm of the crystal has the CIELAB coordinates L* 100, a* 0, b* 0, which is colourless. With no shift it has L* 100, a* 0, b* 0, which is colourless. Daylight and the eye are the CIE's standards, D65 and the observer of 1931.

These are the most prominent peaks of the mean ε₂ between bands below 15 eV, after smoothing by 0.1 eV. The shares are those of the transitions within 0.25 eV of each, by the shells on which they start and end.

| Energy (eV) | ε₂ | Largest shares |
| --- | --- | --- |
| 6.26 | 3.98 | O p → Sb p 32% and O p → O p 15% |
| 8.24 | 4.43 | O p → Sb p 23%, Lu f → Sb p 14% and O p → O p 13% |

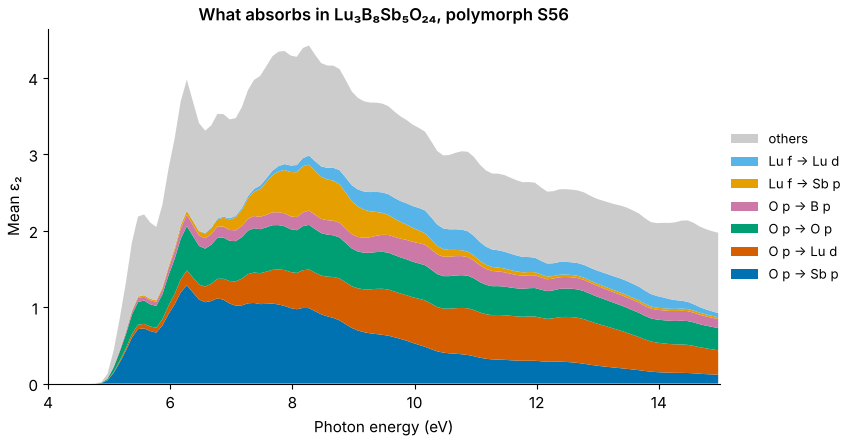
The mean ε₂, moved up by 0.82 eV to HSE06's gap, smoothed by 0.1 eV and split by the shells on which its transitions start and end. The shares are those at the coarser mesh's points, by the states' weights in the atoms' spheres.

#### Energy loss and films

A fast electron loses energy in proportion to −Im(1/ε), which peaks at a plasmon, where ε₁ passes through zero. A peak at which ε₁ stays far from zero comes from transitions between bands, and the main plasmon can lie above the range shown. Local fields, which are left out, move such peaks, and transitions above 30 eV count here only by their static part. The curve is highest near the end of its range, and isn't reliable there, since local fields can damp such a rise strongly and the calculated bands are running out.

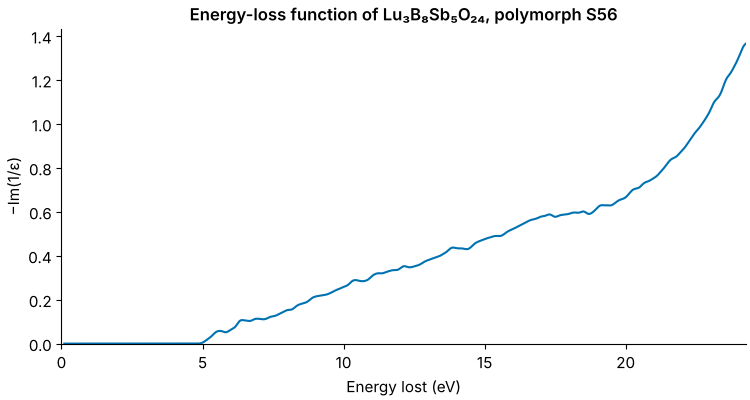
The loss function of the mean permittivity, as fast electrons would see it at small angles, moved up by 0.82 eV to HSE06's gap, smoothed by 0.1 eV.

A free-standing film of thickness d passes the share |(1 − r²) e^(iδ) / (1 − r² e^(2iδ))|² of the light, with r = (√ε − 1)/(√ε + 1) and δ = 2π √ε d/λ. The table gives it in %, for the mean permittivity.

| Wavelength (nm) | 50 nm | 200 nm | 1000 nm |
| --- | --- | --- | --- |
| 193 | 10.0 | 0.0 | 0.0 |
| 248 | 99.7 | 96.9 | 63.4 |
| 355 | 63.4 | 70.1 | 63.0 |
| 405 | 63.5 | 99.9 | 98.4 |
| 486 | 66.7 | 68.6 | 90.4 |
| 589 | 71.9 | 72.2 | 70.4 |
| 656 | 75.1 | 86.2 | 98.2 |
| 1064 | 87.4 | 77.7 | 70.1 |
| 1550 | 93.4 | 67.1 | 67.2 |
| 2500 | 97.3 | 75.3 | 67.5 |

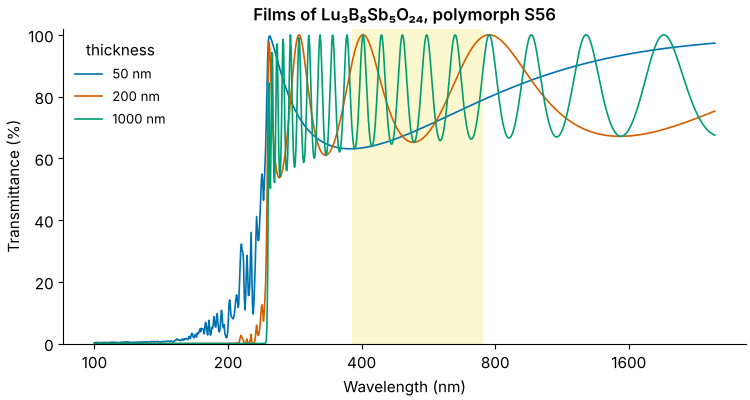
The transmittance of free-standing films of fine grains, with their interference fringes, moved up by 0.82 eV to HSE06's gap. Yellow marks the visible range.

#### Refractive index

Under the gap the principal indices are the roots of the tensor's eigenvalues, and the birefringence is the greatest less the least. The lattice's part, which lowers the index in the infrared, is left out.

| Wavelength (nm) | Least | Middle | Greatest | Mean | Birefringence |
| --- | --- | --- | --- | --- | --- |
| 355 | 2.020 | 2.056 | 2.083 | 2.053 | 0.063 |
| 405 | 1.981 | 2.019 | 2.041 | 2.014 | 0.060 |
| 486 | 1.947 | 1.986 | 2.005 | 1.979 | 0.058 |
| 589 | 1.925 | 1.964 | 1.981 | 1.957 | 0.056 |
| 656 | 1.916 | 1.956 | 1.972 | 1.948 | 0.056 |
| 1064 | 1.895 | 1.935 | 1.950 | 1.927 | 0.055 |
| 1550 | 1.889 | 1.929 | 1.943 | 1.920 | 0.054 |
| 2500 | 1.885 | 1.926 | 1.939 | 1.917 | 0.054 |
| 5000 | 1.883 | 1.924 | 1.937 | 1.915 | 0.054 |

The Abbe number is (n₅₈₉ − 1)/(n₄₈₆ − n₆₅₆) = 0.9569/0.03129 = 31. Infrared phonons and excitons, which are missing, would both lower it.

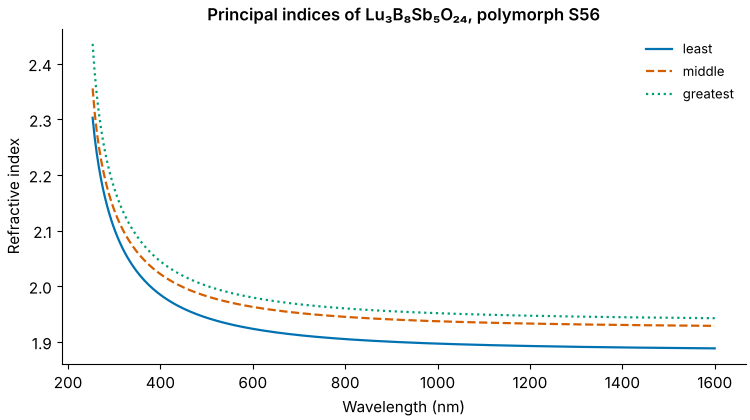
The three principal refractive indices where the crystal doesn't absorb by direct transitions, moved up by 0.82 eV to HSE06's gap. The lattice's part is left out.

Up to 3.75 eV the mean permittivity fits Sellmeier's form n² = 2.0963 + 1.5697 λ²/(λ² − 0.03271), with λ in µm, and misses by 4.4e-04 as a root mean square. From it come the group index, n − λ dn/dλ, and the dispersion of the group velocity, λ³/(2πc²) d²n/dλ². The lattice's part, which turns the dispersion negative in the infrared, is left out.

| Wavelength (nm) | Index | Group index | Dispersion (fs²/mm) |
| --- | --- | --- | --- |
| 355 | 2.053 | 2.415 | 962 |
| 405 | 2.014 | 2.257 | 674 |
| 486 | 1.979 | 2.127 | 454 |
| 589 | 1.957 | 2.049 | 324 |
| 656 | 1.948 | 2.020 | 274 |
| 1064 | 1.927 | 1.952 | 146 |
| 1550 | 1.920 | 1.932 | 96 |
| 2500 | 1.917 | 1.921 | 58 |

#### Excitons

The gap is indirect, so this is the exciton between the two band edges, and not the one that light makes directly. The band structure's run gave the edges' curvatures along x, y and z, as inverse masses in units of the free electron's: 0.430, 0.761, 0.026 for holes and 0.499, 0.126, 0.488 for electrons. Their means are 0.406 and 0.371, so the reduced mass is μ = 1/(0.406 + 0.371) = 1.288. With the electronic permittivity ε = 3.67, the hydrogen model binds an exciton by 13.606 eV × μ/ε² = 1304 meV, at a radius of 0.529 Å × ε/μ = 1.5 Å. That radius is under 8 Å, the least at which the model is trusted here, so the number only says that the exciton is tightly bound.

#### Error bars

Each value was found again from the coarser mesh's spectrum, and with the gap raised by its own error bar. Its error bar is the root of the sum of the two changes' squares. That covers the sampling of the Brillouin zone alone. The last column has each value with r²SCAN+rVV10's own gap, and so shows how much it hangs on the functional. Neither covers excitons, local fields or the lattice's motion.

|  | Finer mesh | Coarser mesh | Gap raised by its error bar | ± | With no shift |
| --- | --- | --- | --- | --- | --- |
| Mean electronic permittivity after the shift | 3.665 | 3.667 | 3.665 | 0.001 | 3.920 |
| Least principal permittivity | 3.545 | 3.545 | 3.545 | 0.000 | 3.791 |
| Greatest principal permittivity | 3.751 | 3.755 | 3.751 | 0.003 | 4.018 |
| Mean index at 589 nm | 1.9569 | 1.9572 | 1.9568 | 0.0004 | 2.0403 |
| Birefringence at 589 nm without local fields | 0.0563 | 0.0571 | 0.0563 | 0.0008 | 0.0610 |
| Abbe number | 30.6 | 30.6 | 30.6 | 0.0 | 22.2 |
| Energy at which absorption first reaches 1 per µm (eV) | 5.048 | 5.043 | 5.048 | 0.005 | 4.229 |
| Absorption 0.5 eV above the least direct gap (1/µm) | 17.37 | 20.09 | 17.38 | 2.72 | 14.52 |
| Absorption 1 eV above the least direct gap (1/µm) | 37.02 | 30.61 | 37.03 | 6.41 | 31.75 |
| Reflectance at 589 nm (%) | 10.47 | 10.48 | 10.47 | 0.01 | 11.71 |

The error bar of HSE06's gaps is the 0.0005 eV between its two meshes, and covers the mesh alone.

#### Limits

The least gap is 0.09 eV under the least direct one, and absorption between the two, which needs a phonon, is left out.

The shift rests on HSE06. Another hybrid can give another gap, which the error bars don't cover.

The exciton's radius is too small for the hydrogen model, so its binding is only a rough size.

Local fields differ between the axes, so they can change the birefringence by far more than its error bar here. A self-consistent response to a field includes them, and this spectrum doesn't.



Further known sources of error: the limited number of empty bands.

## Carrier masses of Lu3B8Sb5O24 (S56)

The bands are VASP's, in r²SCAN, with a Hubbard U where the polymorph has one.

The values are those of state S56, which stands for the polymorph.

### The bands

The cell, in Å, is the one relaxed in r²SCAN+rVV10, with 40 atoms. Tensors below are in its Cartesian frame, directions in square brackets are the nearest short multiples of its vectors, within 8°, and k-points are fractions of its reciprocal vectors.

```
    6.5979    -0.0030     0.0038
    2.8340     8.8753     0.0004
    3.1719     3.4985     8.0387
```

The density was found in r²SCAN without spin–orbit coupling, in VASP, with plane waves to 500 eV on a 4×3×3 mesh. rVV10, which serves the forces, is left out.

VASP printed these iterations, with the energy, its change and the residuals:

```
       N       E                     dE             d eps       ncg     rms          rms(c)
DAV:   1    -0.542969247432E+03   -0.54297E+03   -0.68549E+00 12408   0.267E+01    0.228E+00
DAV:   2    -0.543003868198E+03   -0.34621E-01   -0.13953E+00 12640   0.186E+01    0.125E+00
DAV:   3    -0.543023912385E+03   -0.20044E-01   -0.38078E-01 12424   0.105E+01    0.763E-01
DAV:   4    -0.543054038618E+03   -0.30126E-01   -0.31394E-01 12440   0.548E+00    0.578E-01
DAV:   5    -0.543066738354E+03   -0.12700E-01   -0.15539E-01 12056   0.627E+00    0.419E-01
DAV:   6    -0.543076312599E+03   -0.95742E-02   -0.10738E-01 11608   0.325E+00    0.126E-01
DAV:   7    -0.543093433802E+03   -0.17121E-01   -0.17100E-01 12992   0.139E+00    0.143E-01
DAV:   8    -0.543096457039E+03   -0.30232E-02   -0.30460E-02 11696   0.892E-01    0.115E-01
DAV:   9    -0.543097472938E+03   -0.10159E-02   -0.10132E-02 10552   0.436E-01    0.105E-01
DAV:  10    -0.543097557875E+03   -0.84937E-04   -0.24539E-03  9008   0.664E-01    0.110E-01
DAV:  11    -0.543097482682E+03    0.75193E-04   -0.48423E-04  8056   0.547E-01    0.105E-01
DAV:  12    -0.543097321199E+03    0.16148E-03   -0.10458E-03  7864   0.214E+00    0.172E-01
DAV:  13    -0.543097380866E+03   -0.59667E-04   -0.50202E-04  7536   0.555E-01    0.133E-01
DAV:  14    -0.543097478631E+03   -0.97765E-04   -0.30758E-04  6688   0.112E+00    0.636E-02
DAV:  15    -0.543097543837E+03   -0.65206E-04   -0.29951E-04  6504   0.360E-01    0.357E-02
DAV:  16    -0.543097684097E+03   -0.14026E-03   -0.14388E-03  7696   0.215E-01    0.254E-02
DAV:  17    -0.543097743758E+03   -0.59661E-04   -0.66695E-04  7208   0.223E-01    0.494E-02
DAV:  18    -0.543097756374E+03   -0.12616E-04   -0.70930E-05  5008   0.123E-01    0.443E-02
DAV:  19    -0.543097761268E+03   -0.48940E-05   -0.39851E-05  4888   0.103E-01
   1 F= -.54309776E+03 E0= -.54309776E+03  d E =-.391960E-16
```

Transport needs the bands' slopes within a few kT of each edge, which a uniform mesh smooths over where a valley is narrow. So the levels were found on an 8×6×6 mesh. No band bends sharply enough near an edge to need a finer spacing there. The mesh has 148 distinct k-points. 8 valence and 7 conduction bands come within 1.2 eV of the edges, and BoltzTraP2 fitted each by a Fourier series that reaches 90 Å in real space. The density, the levels and the fit took 5025 s on 16 CPUs (AMD EPYC).

These are the levels in eV that VASP returned at those k-points, beginning with the nearest to either edge. V1 is the highest valence level and C1 the lowest conduction level.

| k | V3 | V2 | V1 | C1 | C2 | C3 |
| --- | --- | --- | --- | --- | --- | --- |
| (0, 0, 0.5) | 2.7915 | 2.9140 | 3.2256 | 7.5285 | 7.5678 | 7.7271 |
| (0.5, 0, 0) | 2.7814 | 2.9181 | 3.1384 | 7.3462 | 7.6802 | 7.7667 |
| (0, 0, 0.333) | 2.8165 | 2.9200 | 3.2231 | 7.5070 | 7.5806 | 7.7536 |
| (0.5, 0.167, 0.167) | 2.7796 | 2.9110 | 3.1189 | 7.3467 | 7.6230 | 7.7837 |
| (0.5, 0.333, 0.333) | 2.7749 | 2.9079 | 3.0737 | 7.3477 | 7.5398 | 7.8426 |
| (0.5, 0.5, 0.5) | 2.7710 | 2.9129 | 3.0465 | 7.3485 | 7.5064 | 7.8967 |
| (0, 0, 0.167) | 2.8436 | 2.9419 | 3.2170 | 7.4904 | 7.6009 | 7.7589 |
| (0.375, 0.167, 0.167) | 2.8143 | 2.9214 | 3.1242 | 7.3549 | 7.5716 | 7.7958 |
| (0, 0, 0) | 2.8494 | 2.9567 | 3.2137 | 7.4948 | 7.6105 | 7.7288 |
| (0.375, 0, 0) | 2.8015 | 2.9199 | 3.1432 | 7.3619 | 7.6396 | 7.7766 |
| (0.5, 0.167, 0.333) | 2.8072 | 2.9139 | 3.0702 | 7.3628 | 7.5640 | 7.7933 |
| (0.5, 0, 0.167) | 2.8082 | 2.9106 | 3.1164 | 7.3645 | 7.6276 | 7.8188 |
| (0.125, 0.167, −0.333) | 2.8236 | 2.9013 | 3.2049 | 7.5179 | 7.5802 | 7.7442 |
| (0.125, 0.167, −0.167) | 2.8623 | 2.9195 | 3.2042 | 7.4777 | 7.5996 | 7.7549 |
| (0.375, 0.333, 0.333) | 2.7848 | 2.9198 | 3.0863 | 7.3662 | 7.5155 | 7.8309 |
| (0.375, 0.333, 0.167) | 2.8095 | 2.9096 | 3.1216 | 7.3672 | 7.6021 | 7.8217 |
| (0.125, 0.167, 0.5) | 2.7792 | 2.9030 | 3.2000 | 7.5170 | 7.5829 | 7.7603 |
| (0.125, 0, −0.167) | 2.8526 | 2.9317 | 3.1988 | 7.4760 | 7.5686 | 7.8111 |
| (0.5, 0.333, 0.5) | 2.7793 | 2.9269 | 3.0390 | 7.3711 | 7.5325 | 7.8231 |
| (0.375, 0.167, 0) | 2.8122 | 2.9219 | 3.1485 | 7.3726 | 7.6754 | 7.7926 |
| (0.125, 0, −0.333) | 2.8178 | 2.9231 | 3.1960 | 7.4985 | 7.5628 | 7.7752 |
| (0.375, 0.5, 0.333) | 2.7832 | 2.9191 | 3.0639 | 7.3742 | 7.5543 | 7.8475 |
| (0.125, 0.167, 0) | 2.8567 | 2.9436 | 3.1954 | 7.4665 | 7.5779 | 7.7755 |
| (0.375, 0, −0.167) | 2.8133 | 2.9102 | 3.1325 | 7.3760 | 7.6705 | 7.7921 |
| (0.375, −0.167, −0.167) | 2.7777 | 2.8956 | 3.1292 | 7.3762 | 7.6700 | 7.7323 |
| (0.125, 0.167, 0.333) | 2.7853 | 2.9211 | 3.1922 | 7.4874 | 7.5866 | 7.7731 |
| (0.5, 0.167, 0) | 2.7797 | 2.9149 | 3.1374 | 7.3782 | 7.6890 | 7.7876 |
| (0.5, 0.5, 0.333) | 2.7682 | 2.9042 | 3.0683 | 7.3782 | 7.5540 | 7.8723 |
| (0.125, 0, 0) | 2.8521 | 2.9492 | 3.1914 | 7.4794 | 7.5684 | 7.7695 |
| (0.375, −0.167, −0.333) | 2.8211 | 2.8756 | 3.0862 | 7.3794 | 7.6422 | 7.7501 |
| (0, 0.167, 0.5) | 2.7941 | 2.8996 | 3.1885 | 7.5208 | 7.5680 | 7.7568 |
| (0.125, 0, 0.5) | 2.7845 | 2.9257 | 3.1885 | 7.5217 | 7.5473 | 7.7608 |
| (0.125, 0.167, 0.167) | 2.8199 | 2.9448 | 3.1879 | 7.4804 | 7.5586 | 7.7698 |
| (0, 0.167, 0.333) | 2.8095 | 2.9057 | 3.1869 | 7.5029 | 7.5814 | 7.7703 |
| (0.5, 0.333, 0.167) | 2.7676 | 2.9008 | 3.1165 | 7.3842 | 7.6292 | 7.8236 |
| (0.375, −0.333, 0.5) | 2.7834 | 2.9091 | 3.0421 | 7.3848 | 7.5776 | 7.7951 |
| (0, 0.167, −0.333) | 2.8256 | 2.9086 | 3.1848 | 7.5115 | 7.5689 | 7.7572 |
| (0.375, 0.5, 0.5) | 2.7562 | 2.9053 | 3.0660 | 7.3852 | 7.5281 | 7.8315 |
| (0.375, 0, 0.167) | 2.8266 | 2.9172 | 3.1126 | 7.3857 | 7.5564 | 7.8125 |
| (0.375, −0.333, −0.333) | 2.7581 | 2.8843 | 3.0905 | 7.3878 | 7.6041 | 7.7604 |
| (0.125, 0, 0.333) | 2.7979 | 2.9383 | 3.1814 | 7.4835 | 7.5725 | 7.8041 |
| (0.125, 0, 0.167) | 2.8282 | 2.9543 | 3.1809 | 7.4753 | 7.5724 | 7.7832 |
| (0, 0.167, 0.167) | 2.8310 | 2.9371 | 3.1802 | 7.4911 | 7.6002 | 7.7407 |
| (0, 0.167, −0.167) | 2.8546 | 2.9366 | 3.1775 | 7.4841 | 7.6055 | 7.7459 |
| (0.25, 0.167, −0.167) | 2.8424 | 2.9213 | 3.1763 | 7.4431 | 7.6356 | 7.8158 |
| (0.25, 0.167, 0) | 2.8502 | 2.9287 | 3.1751 | 7.4024 | 7.6179 | 7.8036 |
| (0, 0.167, 0) | 2.8505 | 2.9561 | 3.1740 | 7.4858 | 7.6097 | 7.7344 |
| (0.375, 0.167, 0.333) | 2.7999 | 2.9365 | 3.0837 | 7.3964 | 7.5123 | 7.7854 |
| (0.25, 0.333, −0.167) | 2.8302 | 2.8981 | 3.1682 | 7.4972 | 7.6036 | 7.7740 |
| (0.375, −0.167, 0) | 2.7824 | 2.9071 | 3.1364 | 7.4027 | 7.6258 | 7.7940 |
| (0.25, 0.333, 0) | 2.8453 | 2.9179 | 3.1630 | 7.4338 | 7.6161 | 7.7746 |
| (0.125, 0.333, −0.167) | 2.8544 | 2.8961 | 3.1609 | 7.5049 | 7.5906 | 7.7034 |
| (0.125, 0.333, −0.333) | 2.8161 | 2.8668 | 3.1600 | 7.5157 | 7.5999 | 7.7284 |
| (0.25, 0.167, −0.333) | 2.8095 | 2.9131 | 3.1598 | 7.5053 | 7.5904 | 7.7848 |
| (0.25, 0, −0.167) | 2.8336 | 2.9249 | 3.1595 | 7.4168 | 7.6093 | 7.8335 |
| (0.25, 0, 0) | 2.8430 | 2.9292 | 3.1588 | 7.4125 | 7.5831 | 7.7922 |
| (0.25, 0.333, 0.167) | 2.8197 | 2.9285 | 3.1367 | 7.4124 | 7.5531 | 7.8178 |
| (0.25, 0.167, 0.167) | 2.8232 | 2.9376 | 3.1545 | 7.4134 | 7.5424 | 7.7932 |
| (0.25, 0.333, −0.333) | 2.7874 | 2.8829 | 3.1531 | 7.5198 | 7.5902 | 7.7880 |
| (0.375, −0.167, 0.5) | 2.8387 | 2.9192 | 3.0197 | 7.4168 | 7.6102 | 7.7818 |
| (0.375, 0, −0.333) | 2.8484 | 2.8984 | 3.0850 | 7.4175 | 7.6807 | 7.7407 |
| (0.5, 0, 0.333) | 2.8650 | 2.8972 | 3.0569 | 7.4176 | 7.5892 | 7.8167 |
| (0.375, 0.5, 0.167) | 2.8003 | 2.9097 | 3.1064 | 7.4177 | 7.6307 | 7.7945 |
| (0.375, −0.333, 0.333) | 2.7995 | 2.9344 | 3.0309 | 7.4183 | 7.5892 | 7.8317 |
| (0.125, 0.333, 0.5) | 2.7756 | 2.8686 | 3.1495 | 7.5116 | 7.6015 | 7.7482 |
| (0.125, −0.167, −0.167) | 2.8336 | 2.9171 | 3.1494 | 7.5090 | 7.5334 | 7.7829 |
| (0.375, 0.333, 0.5) | 2.7555 | 2.9185 | 3.0785 | 7.4221 | 7.5193 | 7.7989 |
| (0.375, 0.333, 0) | 2.8129 | 2.9087 | 3.1471 | 7.4274 | 7.7076 | 7.7921 |
| (0.125, 0.333, 0) | 2.8589 | 2.9322 | 3.1454 | 7.4820 | 7.5599 | 7.7476 |
| (0.375, −0.333, −0.167) | 2.7515 | 2.8901 | 3.1281 | 7.4256 | 7.6854 | 7.7158 |
| (0.25, 0.167, 0.5) | 2.7606 | 2.9248 | 3.1439 | 7.5048 | 7.5508 | 7.8062 |
| (0.25, 0.5, −0.167) | 2.7937 | 2.8850 | 3.1439 | 7.5084 | 7.5999 | 7.7342 |
| (0.5, 0.167, 0.5) | 2.8191 | 2.9504 | 3.0128 | 7.4265 | 7.5738 | 7.7567 |
| (0.125, −0.167, −0.333) | 2.8125 | 2.9026 | 3.1411 | 7.4972 | 7.5420 | 7.8108 |
| (0.25, −0.167, −0.333) | 2.8228 | 2.8729 | 3.1080 | 7.4295 | 7.6048 | 7.7771 |
| (0.25, 0.167, 0.333) | 2.7775 | 2.9389 | 3.1396 | 7.4563 | 7.5238 | 7.7860 |
| (0.375, 0.5, 0) | 2.7917 | 2.9030 | 3.1396 | 7.4948 | 7.6358 | 7.7945 |
| (0.375, 0.167, −0.167) | 2.8183 | 2.9173 | 3.1357 | 7.4303 | 7.7118 | 7.7852 |
| (0.25, −0.167, −0.167) | 2.8066 | 2.8929 | 3.1382 | 7.4339 | 7.5866 | 7.7847 |
| (0.375, 0.333, −0.167) | 2.8017 | 2.9000 | 3.1364 | 7.5067 | 7.6522 | 7.8340 |
| (0.375, 0.5, −0.333) | 2.7384 | 2.8888 | 3.0980 | 7.4333 | 7.5859 | 7.7902 |
| (0.125, −0.167, 0) | 2.8470 | 2.9413 | 3.1353 | 7.4916 | 7.5575 | 7.7704 |
| (0.25, 0.5, 0) | 2.8215 | 2.9108 | 3.1352 | 7.4854 | 7.5748 | 7.7450 |
| (0.5, 0.167, −0.167) | 2.8143 | 2.9102 | 3.1107 | 7.4345 | 7.6554 | 7.8098 |
| (0.5, 0.333, 0) | 2.7750 | 2.9047 | 3.1350 | 7.4576 | 7.7128 | 7.7961 |
| (0.125, 0.333, 0.333) | 2.7802 | 2.9034 | 3.1348 | 7.4881 | 7.5682 | 7.7757 |
| (0.25, 0.333, 0.5) | 2.7449 | 2.8966 | 3.1344 | 7.4822 | 7.5694 | 7.7730 |
| (0.375, −0.333, 0) | 2.7722 | 2.9040 | 3.1342 | 7.4731 | 7.6248 | 7.8123 |
| (0.25, 0, −0.333) | 2.8174 | 2.9238 | 3.1341 | 7.4476 | 7.6232 | 7.7613 |
| (0.5, 0.5, 0) | 2.7689 | 2.8965 | 3.1335 | 7.5195 | 7.6853 | 7.7899 |
| (0.25, −0.167, 0) | 2.8254 | 2.9052 | 3.1327 | 7.4546 | 7.5502 | 7.8031 |
| (0.375, 0.5, −0.167) | 2.7663 | 2.8894 | 3.1319 | 7.4980 | 7.6420 | 7.7811 |
| (0.25, −0.333, −0.167) | 2.7752 | 2.8751 | 3.1304 | 7.4740 | 7.5918 | 7.7494 |
| (0.25, 0, 0.167) | 2.8334 | 2.9410 | 3.1302 | 7.4414 | 7.5233 | 7.8091 |
| (0.125, 0.333, 0.167) | 2.8195 | 2.9407 | 3.1283 | 7.4792 | 7.5337 | 7.7987 |
| (0.5, 0.333, −0.333) | 2.7804 | 2.9196 | 3.0572 | 7.4420 | 7.6090 | 7.7565 |
| (0.25, 0.5, 0.333) | 2.7818 | 2.9204 | 3.0679 | 7.4446 | 7.5246 | 7.8306 |
| (0.25, 0.5, 0.167) | 2.8201 | 2.9263 | 3.0933 | 7.4450 | 7.5429 | 7.8182 |
| (0.25, 0.5, −0.333) | 2.7619 | 2.8638 | 3.1236 | 7.4871 | 7.6191 | 7.7340 |
| (0.25, 0.333, 0.333) | 2.7714 | 2.9206 | 3.1229 | 7.4461 | 7.5175 | 7.7981 |
| (0.375, −0.167, 0.167) | 2.8299 | 2.9032 | 3.0969 | 7.4467 | 7.5562 | 7.8652 |
| (0.25, −0.167, 0.5) | 2.8147 | 2.9173 | 3.0543 | 7.4475 | 7.5856 | 7.7817 |
| (0.25, −0.333, 0) | 2.8061 | 2.8972 | 3.1213 | 7.4965 | 7.5431 | 7.7823 |
| (0.125, −0.167, 0.5) | 2.7926 | 2.9172 | 3.1208 | 7.4952 | 7.5496 | 7.7931 |
| (0.25, −0.333, 0.5) | 2.7980 | 2.8712 | 3.0557 | 7.4493 | 7.5685 | 7.7829 |
| (0.375, 0, 0.333) | 2.8373 | 2.9375 | 3.0525 | 7.4499 | 7.5156 | 7.8102 |
| (0.25, −0.333, −0.333) | 2.7846 | 2.8463 | 3.1032 | 7.4542 | 7.5977 | 7.7496 |
| (0.25, −0.333, 0.333) | 2.8148 | 2.9402 | 3.0098 | 7.4554 | 7.5331 | 7.8528 |
| (0.125, 0.5, −0.167) | 2.8283 | 2.8771 | 3.1135 | 7.5010 | 7.5864 | 7.7074 |
| (0.5, 0.5, 0.167) | 2.7674 | 2.8952 | 3.1116 | 7.4573 | 7.6660 | 7.7855 |
| (0, 0.5, 0.167) | 2.8420 | 2.9207 | 3.0495 | 7.4597 | 7.6029 | 7.7427 |
| (0.5, 0.333, −0.167) | 2.7836 | 2.9050 | 3.1092 | 7.5034 | 7.6701 | 7.7555 |
| (0, 0.5, 0) | 2.8774 | 2.9344 | 3.0411 | 7.4609 | 7.6140 | 7.7093 |
| (0, 0.333, 0.5) | 2.7952 | 2.8636 | 3.1086 | 7.4908 | 7.6024 | 7.7719 |
| (0.5, 0, 0.5) | 2.8600 | 2.9613 | 2.9845 | 7.4612 | 7.5763 | 7.7749 |
| (0.125, −0.167, 0.167) | 2.8439 | 2.9532 | 3.1084 | 7.4676 | 7.5696 | 7.8102 |
| (0.125, −0.333, −0.167) | 2.8111 | 2.8872 | 3.1074 | 7.4972 | 7.5661 | 7.7448 |
| (0, 0.5, 0.333) | 2.7920 | 2.8808 | 3.0603 | 7.4632 | 7.6174 | 7.7640 |
| (0.375, −0.167, 0.333) | 2.8516 | 2.9301 | 3.0204 | 7.4634 | 7.5496 | 7.8429 |
| (0.125, −0.333, 0.167) | 2.8613 | 2.9399 | 3.0345 | 7.4635 | 7.5570 | 7.8013 |
| (0, 0.333, 0.333) | 2.7967 | 2.8862 | 3.1061 | 7.4774 | 7.6125 | 7.7582 |
| (0.125, 0.5, −0.333) | 2.7981 | 2.8409 | 3.1061 | 7.4943 | 7.6076 | 7.7344 |
| (0.375, 0, 0.5) | 2.8320 | 2.9568 | 3.0220 | 7.4643 | 7.5775 | 7.7881 |
| (0, 0.333, −0.333) | 2.8243 | 2.8837 | 3.1043 | 7.4847 | 7.5848 | 7.7748 |
| (0.25, 0, 0.5) | 2.7892 | 2.9451 | 3.1034 | 7.4845 | 7.5614 | 7.7933 |
| (0.125, −0.167, 0.333) | 2.8170 | 2.9395 | 3.1031 | 7.4787 | 7.5541 | 7.8176 |
| (0.375, 0.333, −0.333) | 2.7669 | 2.9016 | 3.1026 | 7.5009 | 7.5893 | 7.7636 |
| (0.125, −0.333, 0.333) | 2.8172 | 2.9325 | 3.0247 | 7.4679 | 7.5483 | 7.8336 |
| (0, 0.333, 0.167) | 2.8207 | 2.9357 | 3.0952 | 7.4683 | 7.6083 | 7.7418 |
| (0, 0.333, 0) | 2.8605 | 2.9507 | 3.0869 | 7.4695 | 7.6101 | 7.7233 |
| (0.25, 0, 0.333) | 2.7994 | 2.9555 | 3.0999 | 7.4763 | 7.5172 | 7.8292 |
| (0.25, 0.5, 0.5) | 2.7562 | 2.8759 | 3.0929 | 7.4714 | 7.5558 | 7.7657 |
| (0.125, 0.5, 0.167) | 2.8357 | 2.9444 | 3.0482 | 7.4718 | 7.5322 | 7.8053 |
| (0.125, 0.5, 0.333) | 2.7874 | 2.9115 | 3.0517 | 7.4720 | 7.5516 | 7.8179 |
| (0.25, −0.167, 0.333) | 2.8323 | 2.9602 | 3.0207 | 7.4721 | 7.5265 | 7.8508 |
| (0.125, −0.333, −0.333) | 2.8013 | 2.8512 | 3.0965 | 7.4902 | 7.5697 | 7.7790 |
| (0.375, −0.333, 0.167) | 2.7970 | 2.9129 | 3.0937 | 7.4733 | 7.5877 | 7.7934 |
| (0.5, 0.167, −0.333) | 2.8347 | 2.9232 | 3.0474 | 7.4739 | 7.6102 | 7.7608 |
| (0, 0.333, −0.167) | 2.8656 | 2.9155 | 3.0953 | 7.4747 | 7.5976 | 7.7356 |
| (0.375, 0.167, −0.333) | 2.8124 | 2.9201 | 3.0944 | 7.4893 | 7.6362 | 7.7730 |
| (0, 0.5, 0.5) | 2.7927 | 2.8387 | 3.0647 | 7.4754 | 7.6261 | 7.7653 |
| (0.375, 0.167, 0.5) | 2.7831 | 2.9455 | 3.0640 | 7.4779 | 7.5346 | 7.7525 |
| (0.125, 0.5, 0) | 2.8611 | 2.9104 | 3.0915 | 7.4899 | 7.5589 | 7.7270 |
| (0.25, −0.167, 0.167) | 2.8521 | 2.9159 | 3.0854 | 7.4788 | 7.5061 | 7.8641 |
| (0.25, −0.333, 0.167) | 2.8368 | 2.9127 | 3.0670 | 7.4808 | 7.5211 | 7.8231 |
| (0.125, −0.333, 0) | 2.8546 | 2.9116 | 3.0854 | 7.4838 | 7.5670 | 7.7519 |
| (0.125, −0.333, 0.5) | 2.7939 | 2.8695 | 3.0662 | 7.4859 | 7.5605 | 7.8076 |
| (0.125, 0.5, 0.5) | 2.7865 | 2.8409 | 3.0834 | 7.4976 | 7.5812 | 7.7743 |

BoltzTraP2 returned 3.2256 eV for the valence band's top and 7.3441 eV for the conduction band's bottom. Their difference is a gap of 4.119 eV, against 4.087 eV in the run that relaxed the cell, which had rVV10 and other settings. A semilocal gap is too narrow, and a hybrid functional widens it by mixing in exact exchange. In separate runs in our DFT code, the dielectric-dependent hybrid of r²SCAN made this state's gap 1.777 eV wider than r²SCAN did, so for transport the two sides were moved that much further apart. That matters only for carriers that heat excites across it, and leaves the masses as they are.

A series can swing between its points, so 40 further k-points beside the edges were calculated and kept out of the fit:

| k | V1 calculated | V1 fitted | C1 calculated | C1 fitted |
| --- | --- | --- | --- | --- |
| (0.005, 0.012, −0.005) | 3.2136 | 3.2136 | 7.4947 | 7.4947 |
| (−0.014, 0.009, 0.026) | 3.2133 | 3.2133 | 7.4947 | 7.4946 |
| (0.035, −0.032, 0.016) | 3.2072 | 3.2072 | 7.4934 | 7.4935 |
| (−0.028, −0.059, 0.068) | 3.2122 | 3.2123 | 7.4897 | 7.4893 |
| (0.005, 0.012, 0.162) | 3.2165 | 3.2165 | 7.4907 | 7.4908 |
| (−0.014, 0.009, 0.193) | 3.2183 | 3.2182 | 7.4924 | 7.4917 |
| (0.035, −0.032, 0.183) | 3.2082 | 3.2080 | 7.4852 | 7.4851 |
| (−0.028, −0.059, 0.235) | 3.2184 | 3.2185 | 7.4943 | 7.4934 |
| (0.005, 0.012, 0.329) | 3.2226 | 3.2227 | 7.5054 | 7.5051 |
| (−0.014, 0.009, 0.359) | 3.2236 | 3.2235 | 7.5126 | 7.5129 |
| (0.035, −0.032, 0.349) | 3.2144 | 3.2146 | 7.5057 | 7.5068 |
| (−0.028, −0.059, 0.401) | 3.2226 | 3.2225 | 7.5226 | 7.5239 |
| (0.005, 0.012, 0.495) | 3.2255 | 3.2255 | 7.5283 | 7.5284 |
| (−0.014, 0.009, −0.474) | 3.2245 | 3.2245 | 7.5278 | 7.5280 |
| (0.035, −0.032, −0.484) | 3.2184 | 3.2183 | 7.5298 | 7.5282 |
| (−0.028, −0.059, −0.432) | 3.2220 | 3.2220 | 7.5195 | 7.5204 |
| (0.13, 0.178, −0.338) | 3.2024 | 3.2024 | 7.5202 | 7.5194 |
| (0.111, 0.175, −0.307) | 3.2050 | 3.2050 | 7.5137 | 7.5145 |
| (0.16, 0.135, −0.317) | 3.1988 | 3.1988 | 7.5051 | 7.5066 |
| (0.097, 0.108, −0.265) | 3.2142 | 3.2143 | 7.4974 | 7.4980 |
| (0.38, 0.178, 0.162) | 3.1249 | 3.1249 | 7.3529 | 7.3531 |
| (0.361, 0.175, 0.193) | 3.1208 | 3.1208 | 7.3611 | 7.3609 |
| (0.41, 0.135, 0.183) | 3.1153 | 3.1154 | 7.3508 | 7.3505 |
| (0.347, 0.108, 0.235) | 3.1086 | 3.1088 | 7.3881 | 7.3880 |
| (−0.495, 0.012, −0.005) | 3.1384 | 3.1383 | 7.3466 | 7.3466 |
| (0.486, 0.009, 0.026) | 3.1378 | 3.1377 | 7.3465 | 7.3465 |
| (−0.465, −0.032, 0.016) | 3.1391 | 3.1390 | 7.3488 | 7.3494 |
| (0.472, −0.059, 0.068) | 3.1327 | 3.1323 | 7.3624 | 7.3621 |
| (−0.495, 0.178, 0.162) | 3.1201 | 3.1202 | 7.3488 | 7.3488 |
| (0.486, 0.175, 0.193) | 3.1121 | 3.1123 | 7.3446 | 7.3447 |
| (−0.465, 0.135, 0.183) | 3.1174 | 3.1176 | 7.3495 | 7.3498 |
| (0.472, 0.108, 0.235) | 3.0988 | 3.0996 | 7.3544 | 7.3542 |
| (−0.495, 0.345, 0.329) | 3.0751 | 3.0752 | 7.3495 | 7.3495 |
| (0.486, 0.342, 0.359) | 3.0666 | 3.0665 | 7.3465 | 7.3466 |
| (−0.465, 0.301, 0.349) | 3.0717 | 3.0716 | 7.3521 | 7.3516 |
| (0.472, 0.274, 0.401) | 3.0558 | 3.0552 | 7.3611 | 7.3612 |
| (−0.495, −0.488, 0.495) | 3.0466 | 3.0466 | 7.3489 | 7.3489 |
| (0.486, −0.491, −0.474) | 3.0478 | 3.0479 | 7.3499 | 7.3498 |
| (−0.465, 0.468, −0.484) | 3.0461 | 3.0463 | 7.3513 | 7.3509 |
| (0.472, 0.441, −0.432) | 3.0526 | 3.0527 | 7.3714 | 7.3715 |

Over all the bands, weighted by how near each level is to its edge, the root mean square miss is 0.5 meV. The series overshoots the calculated edges by 2 meV at most.

### Valleys and band edges

A valley is a minimum of a band's distance from the gap. Minima with a barrier of under 15 meV between them count as one valley, which is placed at a point of symmetry if it holds one, and its depth is that of its lowest point. These lie within 0.3 eV of their edge. Copies are those that symmetry makes, less any that are joined in that way, and more copies or bands hold more carriers at the same energy.

| Carriers | k | Depth (eV) | Copies | Bands |
| --- | --- | --- | --- | --- |
| holes | (0, 0, 0.5) | 0.000 | 1 | 1 |
| holes | (0.5, 0, 0.5) | 0.262 | 1 | 1 |
| electrons | (0.5, 0, 0) | 0.000 | 1 | 1 |
| electrons | (0.5, 0.5, 0.5) | 0.158 | 1 | 1 |

The highest valence band is 0.24 eV wide among the calculated points, and the lowest conduction band 0.18 eV.

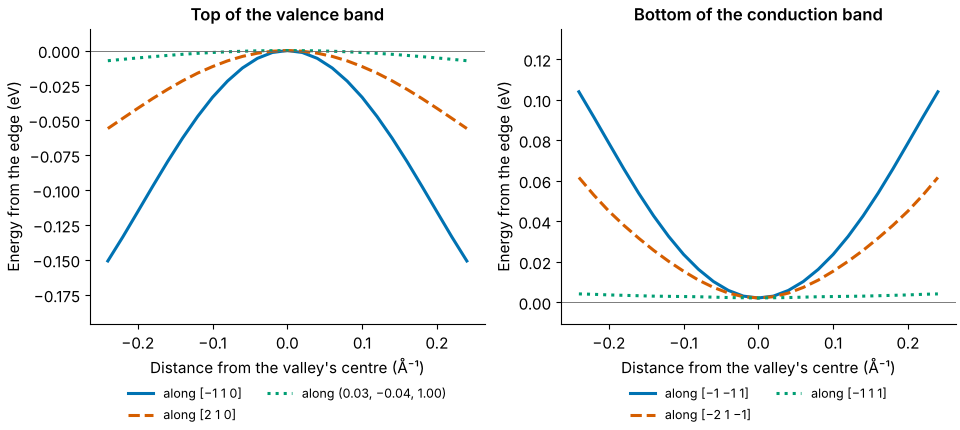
The interpolated bands of Lu3B8Sb5O24 (S56) near each edge, in r²SCAN, along the three principal axes of that side's conductivity. Thick lines are the band at the edge, and thin ones any of the next three that come into view. The two panels have their own scales.

The band at the holes' edge, in eV from that edge, through k = (0, 0, 0.5):

| Distance (Å⁻¹) | Along [−1 1 0] | Along [2 1 0] | Along (0.03, −0.04, 1.00) |
| --- | --- | --- | --- |
| −0.24 | −0.1508 | −0.0559 | −0.0073 |
| −0.22 | −0.1336 | −0.0486 | −0.0063 |
| −0.20 | −0.1155 | −0.0414 | −0.0053 |
| −0.18 | −0.0973 | −0.0344 | −0.0044 |
| −0.16 | −0.0795 | −0.0278 | −0.0035 |
| −0.14 | −0.0627 | −0.0217 | −0.0027 |
| −0.12 | −0.0473 | −0.0162 | −0.0020 |
| −0.10 | −0.0335 | −0.0115 | −0.0014 |
| −0.08 | −0.0219 | −0.0074 | −0.0009 |
| −0.06 | −0.0125 | −0.0042 | −0.0005 |
| −0.04 | −0.0056 | −0.0019 | −0.0002 |
| −0.02 | −0.0014 | −0.0005 | −0.0001 |
| 0.00 | 0.0000 | 0.0000 | 0.0000 |
| 0.02 | −0.0014 | −0.0005 | −0.0001 |
| 0.04 | −0.0056 | −0.0019 | −0.0002 |
| 0.06 | −0.0125 | −0.0042 | −0.0005 |
| 0.08 | −0.0219 | −0.0074 | −0.0009 |
| 0.10 | −0.0335 | −0.0115 | −0.0014 |
| 0.12 | −0.0473 | −0.0162 | −0.0020 |
| 0.14 | −0.0627 | −0.0217 | −0.0027 |
| 0.16 | −0.0795 | −0.0278 | −0.0035 |
| 0.18 | −0.0973 | −0.0344 | −0.0044 |
| 0.20 | −0.1155 | −0.0414 | −0.0053 |
| 0.22 | −0.1336 | −0.0486 | −0.0063 |
| 0.24 | −0.1508 | −0.0559 | −0.0073 |

Its rise is its mean move away from the gap at ±0.04 Å⁻¹, and a parabola has m/mₑ = 3.81 eV Å² × k² over that rise. These masses are the fitted series' at this one point, and the next section's average over all the warm carriers.

| Along | Rise (meV) | Mass (mₑ) |
| --- | --- | --- |
| [−1 1 0] | 5.60 | 1.1 |
| [2 1 0] | 1.90 | 3.2 |
| (0.03, −0.04, 1.00) | 0.20 | flat |

The band at the electrons' edge, in eV from that edge, through k = (0.5, 0, 0):

| Distance (Å⁻¹) | Along [−1 −1 1] | Along [−2 1 −1] | Along [−1 1 1] |
| --- | --- | --- | --- |
| −0.24 | 0.1039 | 0.0616 | 0.0041 |
| −0.22 | 0.0914 | 0.0529 | 0.0039 |
| −0.20 | 0.0786 | 0.0450 | 0.0036 |
| −0.18 | 0.0659 | 0.0380 | 0.0034 |
| −0.16 | 0.0538 | 0.0316 | 0.0032 |
| −0.14 | 0.0426 | 0.0256 | 0.0030 |
| −0.12 | 0.0325 | 0.0202 | 0.0029 |
| −0.10 | 0.0236 | 0.0153 | 0.0028 |
| −0.08 | 0.0162 | 0.0109 | 0.0027 |
| −0.06 | 0.0102 | 0.0073 | 0.0025 |
| −0.04 | 0.0058 | 0.0045 | 0.0023 |
| −0.02 | 0.0030 | 0.0027 | 0.0022 |
| 0.00 | 0.0021 | 0.0021 | 0.0021 |
| 0.02 | 0.0030 | 0.0027 | 0.0022 |
| 0.04 | 0.0058 | 0.0045 | 0.0023 |
| 0.06 | 0.0102 | 0.0073 | 0.0025 |
| 0.08 | 0.0162 | 0.0109 | 0.0027 |
| 0.10 | 0.0236 | 0.0153 | 0.0028 |
| 0.12 | 0.0325 | 0.0202 | 0.0029 |
| 0.14 | 0.0426 | 0.0256 | 0.0030 |
| 0.16 | 0.0538 | 0.0316 | 0.0032 |
| 0.18 | 0.0659 | 0.0380 | 0.0034 |
| 0.20 | 0.0786 | 0.0450 | 0.0036 |
| 0.22 | 0.0914 | 0.0529 | 0.0039 |
| 0.24 | 0.1039 | 0.0616 | 0.0041 |

Its rises and masses are found in the same way.

| Along | Rise (meV) | Mass (mₑ) |
| --- | --- | --- |
| [−1 −1 1] | 3.70 | 1.6 |
| [−2 1 −1] | 2.40 | 2.5 |
| [−1 1 1] | 0.20 | flat |

### Effective masses

The mass that counts for conduction averages over every valley and band that the carriers occupy. With one time τ between collisions, σ = ne²τ/m, so the calculated σ/τ and n give the tensor 1/m without any knowledge of τ.

For holes at 300 K, BoltzTraP2 returned these densities and conductivities, with σ/τ in 10¹⁶ S/(m s):

| Fermi level into the band (eV) | Holes per cm³ | xx | xy | xz | yy | yz | zz |
| --- | --- | --- | --- | --- | --- | --- | --- |
| −0.260 | 1.24×10¹⁶ | 0.0085 | −0.0051 | −0.0004 | 0.0169 | 0.0007 | 0.0016 |
| −0.240 | 2.68×10¹⁶ | 0.0184 | −0.0110 | −0.0009 | 0.0366 | 0.0015 | 0.0034 |
| −0.220 | 5.82×10¹⁶ | 0.0399 | −0.0238 | −0.0019 | 0.0793 | 0.0034 | 0.0073 |
| −0.200 | 1.26×10¹⁷ | 0.0865 | −0.0516 | −0.0042 | 0.1720 | 0.0073 | 0.0158 |
| −0.180 | 2.73×10¹⁷ | 0.1875 | −0.1118 | −0.0090 | 0.3727 | 0.0157 | 0.0343 |
| −0.160 | 5.92×10¹⁷ | 0.4063 | −0.2422 | −0.0196 | 0.8074 | 0.0341 | 0.0742 |
| −0.140 | 1.28×10¹⁸ | 0.8797 | −0.5245 | −0.0424 | 1.7482 | 0.0739 | 0.1609 |
| −0.120 | 2.77×10¹⁸ | 1.9020 | −1.1340 | −0.0917 | 3.7803 | 0.1600 | 0.3484 |
| −0.100 | 5.99×10¹⁸ | 4.1005 | −2.4449 | −0.1976 | 8.1517 | 0.3459 | 0.7537 |
| −0.080 | 1.29×10¹⁹ | 8.7858 | −5.2386 | −0.4229 | 17.4740 | 0.7457 | 1.6272 |
| −0.060 | 2.74×10¹⁹ | 18.5833 | −11.0812 | −0.8923 | 36.9951 | 1.5978 | 3.4970 |
| −0.040 | 5.73×10¹⁹ | 38.3043 | −22.8438 | −1.8304 | 76.4010 | 3.3834 | 7.4488 |

Between those rows, the 1.0×10¹⁷ holes per cm³ of a net doping of 10¹⁷ have this σ/τ, in the same unit:

```
    0.068656    -0.040935    -0.003312
   -0.040935     0.136434     0.005761
   -0.003312     0.005761     0.012540
```

Dividing by ne²/mₑ = 0.2818, also in that unit, gives 1/m in 1/mₑ:

```
    0.24364    -0.14526    -0.01175
   -0.14526     0.48416     0.02045
   -0.01175     0.02045     0.04450
```

Its principal masses are 1.8 along [−1 1 0], 5.7 along [2 1 0] and 23 along (0.03, −0.04, 1.00). The conductivity mass of grains side by side is their harmonic mean, 3.88 mₑ. The Fermi level lies 0.206 eV from the edge, inside the gap, where one parabolic band of free electrons would hold 8.69×10¹⁵ per cm³. The density-of-states mass is therefore (1.00×10¹⁷/8.69×10¹⁵)^(2/3) = 5.10 mₑ.

With four different tenths of the k-points left out of the fit, though never the two at the edges, the conductivity mass is 3.885, 3.888, 3.900 and 3.884. Its largest change, 0.015 mₑ, is taken as the error from the sampling.

For electrons at 300 K, BoltzTraP2 returned these densities and conductivities, with σ/τ in 10¹⁶ S/(m s):

| Fermi level into the band (eV) | Electrons per cm³ | xx | xy | xz | yy | yz | zz |
| --- | --- | --- | --- | --- | --- | --- | --- |
| −0.260 | 1.39×10¹⁶ | 0.0149 | 0.0032 | −0.0054 | 0.0061 | −0.0077 | 0.0129 |
| −0.240 | 3.01×10¹⁶ | 0.0323 | 0.0069 | −0.0116 | 0.0132 | −0.0167 | 0.0280 |
| −0.220 | 6.52×10¹⁶ | 0.0701 | 0.0151 | −0.0252 | 0.0287 | −0.0361 | 0.0608 |
| −0.200 | 1.41×10¹⁷ | 0.1519 | 0.0326 | −0.0547 | 0.0622 | −0.0783 | 0.1317 |
| −0.180 | 3.06×10¹⁷ | 0.3291 | 0.0707 | −0.1186 | 0.1347 | −0.1697 | 0.2854 |
| −0.160 | 6.64×10¹⁷ | 0.7130 | 0.1531 | −0.2569 | 0.2919 | −0.3676 | 0.6184 |
| −0.140 | 1.44×10¹⁸ | 1.5437 | 0.3316 | −0.5562 | 0.6319 | −0.7959 | 1.3388 |
| −0.120 | 3.11×10¹⁸ | 3.3376 | 0.7168 | −1.2025 | 1.3663 | −1.7206 | 2.8944 |
| −0.100 | 6.70×10¹⁸ | 7.1952 | 1.5449 | −2.5918 | 2.9452 | −3.7082 | 6.2382 |
| −0.080 | 1.44×10¹⁹ | 15.4144 | 3.3081 | −5.5506 | 6.3086 | −7.9393 | 13.3582 |
| −0.060 | 3.05×10¹⁹ | 32.5960 | 6.9885 | −11.7286 | 13.3361 | −16.7675 | 28.2204 |
| −0.040 | 6.32×10¹⁹ | 67.1646 | 14.3696 | −24.1268 | 27.4636 | −34.4613 | 58.0370 |

Between those rows, the 1.0×10¹⁷ electrons per cm³ of a net doping of 10¹⁷ have this σ/τ, in the same unit:

```
    0.107468     0.023084    -0.038723
    0.023084     0.043996    -0.055414
   -0.038723    -0.055414     0.093212
```

Dividing by ne²/mₑ = 0.2818, also in that unit, gives 1/m in 1/mₑ:

```
    0.38137     0.08192    -0.13742
    0.08192     0.15613    -0.19665
   -0.13742    -0.19665     0.33078
```

Its principal masses are 1.7 along [−1 −1 1], 3.9 along [2 −1 1] and over 30 along [−1 1 1]. The conductivity mass of grains side by side is their harmonic mean, 3.46 mₑ. The Fermi level lies 0.209 eV from the edge, inside the gap, where one parabolic band of free electrons would hold 7.75×10¹⁵ per cm³. The density-of-states mass is therefore (1.00×10¹⁷/7.75×10¹⁵)^(2/3) = 5.50 mₑ.

With four different tenths of the k-points left out of the fit, though never the two at the edges, the conductivity mass is 3.456, 3.445, 3.441 and 3.430. Its largest change, 0.025 mₑ, is taken as the error from the sampling. BoltzTraP2's four fits and sums, for both carriers, took 16 s on 4 CPUs (AMD EPYC).

Hotter carriers reach further from the edge, where a band is no longer a parabola and other valleys begin:

| Carriers | T (K) | Lightest | Middle | Heaviest | Conductivity mass | Density-of-states mass |
| --- | --- | --- | --- | --- | --- | --- |
| holes | 300 | 1.81 | 5.70 | 23.0 | 3.88 | 5.10 |
| holes | 600 | 3.15 | 10.1 | 16.7 | 6.29 | 5.02 |
| holes | 900 | 4.81 | 15.1 | 18.8 | 9.18 | 4.78 |
| electrons | 300 | 1.71 | 3.91 | over 30 | 3.46 | 5.50 |
| electrons | 600 | 2.85 | 5.94 | over 30 | 5.44 | 5.16 |
| electrons | 900 | 4.42 | 8.38 | 29.9 | 7.92 | 5.02 |

### The undoped crystal

A band holds carriers as N = 2(m kT/2πħ²)^(3/2) levels at its edge would, with m the density-of-states mass above. Heat then excites nᵢ = √(N_c N_v) exp(−E_g/2kT) of each kind. The gap is 4.119 + 1.777 = 5.896 eV, with the correction from the dielectric-dependent hybrid of r²SCAN, and is kept at its value for atoms at rest. Hybrids differ in how much exact exchange they mix in, and so in the gap. In the calculation of this polymorph's optics, HSE06 widens it by 4.910 − 4.087 = 0.823 eV. That would multiply nᵢ at 300 K by exp((1.777 − 0.823) eV/2kT), which is about 1.0×10⁸, and shows how uncertain nᵢ is.

| T (K) | N_c (per cm³) | N_v (per cm³) | E_g/2kT | nᵢ (per cm³) | Fermi level above the valence top (eV) |
| --- | --- | --- | --- | --- | --- |
| 300 | 3.24×10²⁰ | 2.89×10²⁰ | 114.02 | 9.23×10⁻³⁰ | 2.946 |
| 600 | 8.32×10²⁰ | 7.99×10²⁰ | 57.01 | 1.42×10⁻⁴ | 2.947 |
| 900 | 1.47×10²¹ | 1.36×10²¹ | 38.01 | 44000 | 2.945 |

### Limits

A mass's error bar is its largest change when a tenth of the k-points is left out of the fit. That covers the sampling alone, and not the functional or the model. Spin–orbit coupling is left out of S56, though heavy elements make up much of a band edge in the run that relaxed the cell, so that side's mass is uncertain. No Boltzmann mobility is given for holes. The holes' conductivity mass is over 3 electron masses, so they would go only about an atomic spacing between collisions, and band transport doesn't describe them. No Boltzmann mobility is given for electrons. The electrons' conductivity mass is over 3 electron masses, so they would go only about an atomic spacing between collisions, and band transport doesn't describe them. Whether the crystal can be doped is a question for its defects.

## Thermoelectric transport in Lu3B8Sb5O24 (S56)

The bands are VASP's, in r²SCAN, with a Hubbard U where the polymorph has one.

The values are those of state S56, which stands for the polymorph. The bands, and any rates of scattering, are those of the calculation of the carriers.

### From the bands alone

The Seebeck coefficient S is the mean entropy that a carrier takes with it, over its charge. It depends on how the time between collisions changes with energy, and not on its size, so with few carriers, all of one kind, the bands nearly settle it. Rigid bands are filled to each doping. Two simple models show how much it hangs on the scattering: one time for all carriers, and a rate in proportion to the density of states, as sound waves give. σ/τ is the conductivity for each second of that one time. A mean S is tr(σS)/tr σ, in which each direction counts by its conductivity, so off-diagonal terms can put it outside the three entries shown. The second model's rate can turn the sign of S, which is that model's doing and no prediction. Where heat excites about as many carriers as the doping gives, electrons and holes cancel in S, which then hangs on the gap and on the ratio of their times.

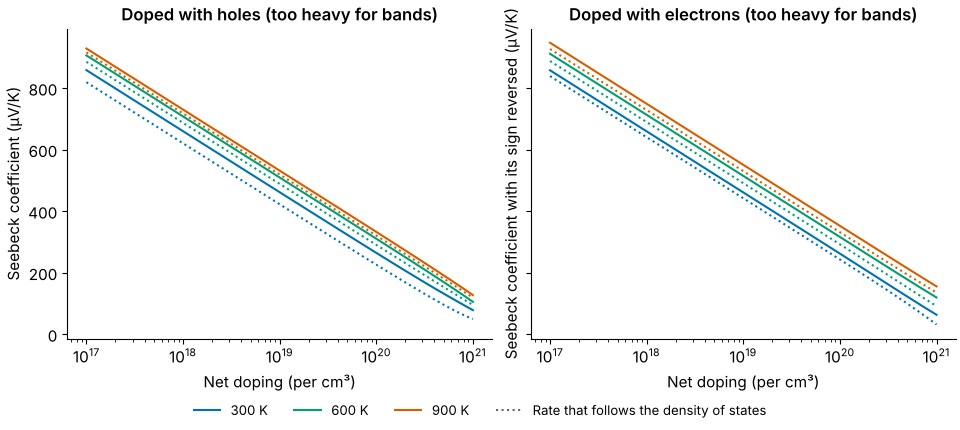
The Seebeck coefficient of Lu3B8Sb5O24 (S56) from its bands alone, for grains side by side. Solid lines give every carrier the same time between collisions, and dotted ones a rate of scattering in proportion to the density of states. Where the carriers are too heavy for bands, the values are only formal.

With holes, which are too heavy for band transport, so that these are formal values, BoltzTraP2's sums give the following, with S in μV/K:

| T (K) | Net doping per cm³ | Fermi level into the band (eV) | S xx | S yy | S zz | Mean S | Mean S in the second model | σ/τ (S/(m s)) |
| --- | --- | --- | --- | --- | --- | --- | --- | --- |
| 300 | 10¹⁷ | −0.206 | +847 | +851 | +992 | +858 | +819 | 7.25×10¹⁴ |
| 300 | 3×10¹⁷ | −0.178 | +753 | +756 | +898 | +764 | +724 | 2.18×10¹⁵ |
| 300 | 10¹⁸ | −0.146 | +649 | +652 | +794 | +660 | +621 | 7.25×10¹⁵ |
| 300 | 3×10¹⁸ | −0.118 | +554 | +558 | +699 | +565 | +526 | 2.17×10¹⁶ |
| 300 | 10¹⁹ | −0.087 | +450 | +454 | +596 | +462 | +422 | 7.23×10¹⁶ |
| 300 | 3×10¹⁹ | −0.058 | +356 | +359 | +501 | +367 | +328 | 2.15×10¹⁷ |
| 300 | 10²⁰ | −0.024 | +253 | +256 | +396 | +264 | +226 | 6.99×10¹⁷ |
| 300 | 3×10²⁰ | +0.010 | +160 | +162 | +297 | +173 | +135 | 1.95×10¹⁸ |
| 300 | 10²¹ | +0.061 | +62 | +60 | +170 | +78 | +49 | 5.00×10¹⁸ |
| 600 | 10¹⁷ | −0.465 | +894 | +893 | +981 | +906 | +885 | 4.48×10¹⁴ |
| 600 | 3×10¹⁷ | −0.408 | +799 | +799 | +886 | +811 | +791 | 1.34×10¹⁵ |
| 600 | 10¹⁸ | −0.346 | +695 | +695 | +782 | +708 | +687 | 4.48×10¹⁵ |
| 600 | 3×10¹⁸ | −0.289 | +600 | +600 | +688 | +613 | +592 | 1.34×10¹⁶ |
| 600 | 10¹⁹ | −0.226 | +497 | +496 | +584 | +509 | +489 | 4.47×10¹⁶ |
| 600 | 3×10¹⁹ | −0.169 | +402 | +401 | +488 | +414 | +394 | 1.33×10¹⁷ |
| 600 | 10²⁰ | −0.105 | +298 | +297 | +383 | +310 | +290 | 4.36×10¹⁷ |
| 600 | 3×10²⁰ | −0.044 | +201 | +200 | +284 | +214 | +196 | 1.23×10¹⁸ |
| 600 | 10²¹ | +0.035 | +91 | +89 | +165 | +105 | +94 | 3.36×10¹⁸ |
| 900 | 10¹⁷ | −0.738 | +918 | +916 | +982 | +929 | +916 | 3.07×10¹⁴ |
| 900 | 3×10¹⁷ | −0.653 | +823 | +821 | +887 | +834 | +821 | 9.21×10¹⁴ |
| 900 | 10¹⁸ | −0.560 | +719 | +717 | +784 | +730 | +718 | 3.07×10¹⁵ |
| 900 | 3×10¹⁸ | −0.475 | +625 | +622 | +689 | +635 | +623 | 9.21×10¹⁵ |
| 900 | 10¹⁹ | −0.381 | +521 | +519 | +585 | +532 | +519 | 3.06×10¹⁶ |
| 900 | 3×10¹⁹ | −0.295 | +426 | +424 | +490 | +437 | +424 | 9.15×10¹⁶ |
| 900 | 10²⁰ | −0.200 | +322 | +319 | +386 | +333 | +320 | 3.00×10¹⁷ |
| 900 | 3×10²⁰ | −0.111 | +226 | +223 | +288 | +236 | +225 | 8.58×10¹⁷ |
| 900 | 10²¹ | −0.001 | +116 | +112 | +176 | +127 | +119 | 2.40×10¹⁸ |

With four different tenths of the k-points left out of the fit, the mean S at 300 K and 10¹⁹ holes per cm³ is +461.3, +461.6, +461.8 and +461.5.

With electrons, which are too heavy for band transport, so that these are formal values, BoltzTraP2's sums give the following, with S in μV/K:

| T (K) | Net doping per cm³ | Fermi level into the band (eV) | S xx | S yy | S zz | Mean S | Mean S in the second model | σ/τ (S/(m s)) |
| --- | --- | --- | --- | --- | --- | --- | --- | --- |
| 300 | 10¹⁷ | −0.209 | −860 | −887 | −870 | −858 | −839 | 8.16×10¹⁴ |
| 300 | 3×10¹⁷ | −0.181 | −766 | −792 | −775 | −763 | −744 | 2.45×10¹⁵ |
| 300 | 10¹⁸ | −0.149 | −662 | −688 | −671 | −659 | −640 | 8.15×10¹⁵ |
| 300 | 3×10¹⁸ | −0.121 | −567 | −594 | −577 | −565 | −546 | 2.45×10¹⁶ |
| 300 | 10¹⁹ | −0.090 | −463 | −490 | −473 | −461 | −442 | 8.14×10¹⁶ |
| 300 | 3×10¹⁹ | −0.060 | −368 | −396 | −378 | −366 | −347 | 2.43×10¹⁷ |
| 300 | 10²⁰ | −0.027 | −264 | −293 | −275 | −262 | −243 | 7.99×10¹⁷ |
| 300 | 3×10²⁰ | +0.009 | −168 | −202 | −184 | −166 | −146 | 2.28×10¹⁸ |
| 300 | 10²¹ | +0.065 | −64 | −113 | −96 | −63 | −32 | 5.92×10¹⁸ |
| 600 | 10¹⁷ | −0.467 | −915 | −953 | −953 | −911 | −888 | 5.18×10¹⁴ |
| 600 | 3×10¹⁷ | −0.410 | −820 | −858 | −858 | −817 | −793 | 1.56×10¹⁵ |
| 600 | 10¹⁸ | −0.348 | −716 | −755 | −754 | −713 | −689 | 5.18×10¹⁵ |
| 600 | 3×10¹⁸ | −0.291 | −621 | −660 | −660 | −618 | −595 | 1.55×10¹⁶ |
| 600 | 10¹⁹ | −0.228 | −518 | −556 | −556 | −515 | −491 | 5.17×10¹⁶ |
| 600 | 3×10¹⁹ | −0.171 | −423 | −462 | −461 | −420 | −396 | 1.54×10¹⁷ |
| 600 | 10²⁰ | −0.107 | −319 | −358 | −358 | −316 | −292 | 5.05×10¹⁷ |
| 600 | 3×10²⁰ | −0.046 | −225 | −263 | −264 | −221 | −196 | 1.43×10¹⁸ |
| 600 | 10²¹ | +0.033 | −123 | −157 | −163 | −119 | −91 | 3.89×10¹⁸ |
| 900 | 10¹⁷ | −0.744 | −951 | −979 | −983 | −947 | −927 | 3.56×10¹⁴ |
| 900 | 3×10¹⁷ | −0.659 | −856 | −884 | −888 | −853 | −832 | 1.07×10¹⁵ |
| 900 | 10¹⁸ | −0.565 | −753 | −780 | −784 | −749 | −728 | 3.56×10¹⁵ |
| 900 | 3×10¹⁸ | −0.480 | −658 | −685 | −690 | −654 | −634 | 1.07×10¹⁶ |
| 900 | 10¹⁹ | −0.387 | −554 | −582 | −586 | −551 | −530 | 3.55×10¹⁶ |
| 900 | 3×10¹⁹ | −0.301 | −460 | −487 | −491 | −456 | −435 | 1.06×10¹⁷ |
| 900 | 10²⁰ | −0.206 | −356 | −383 | −387 | −352 | −332 | 3.48×10¹⁷ |
| 900 | 3×10²⁰ | −0.117 | −262 | −287 | −292 | −258 | −237 | 1.00×10¹⁸ |
| 900 | 10²¹ | −0.010 | −159 | −181 | −187 | −155 | −136 | 2.88×10¹⁸ |

With four different tenths of the k-points left out of the fit, the mean S at 300 K and 10¹⁹ electrons per cm³ is −461.0, −459.3, −460.5 and −459.1.

### Limits

The error bar on a Seebeck coefficient from the bands alone is its largest change when a tenth of the k-points is left out of the fit. That covers the sampling alone, and not the functional or the model. Spin–orbit coupling is left out of S56, though heavy elements make up much of a band edge in the run that relaxed the cell, so that side's mass is uncertain. No power factor is given for holes. The holes' conductivity mass is over 3 electron masses, so they would go only about an atomic spacing between collisions, and band transport doesn't describe them. No power factor is given for electrons. The electrons' conductivity mass is over 3 electron masses, so they would go only about an atomic spacing between collisions, and band transport doesn't describe them. The holes are so heavy that they may hop, and the Seebeck coefficient of a band then doesn't apply. The electrons are so heavy that they may hop, and the Seebeck coefficient of a band then doesn't apply. The bands are taken as rigid, and as they are at 0 K. Whether the crystal can be doped so far, or survives these temperatures, isn't decided here.
